# Simulated properties of RbCu2BO3, polymorph S6

The nominal charges in RbCu2BO3 are Rb +1, Cu +1, B +3 and O -2. A structure search gave the polymorphs and their orderings their names. “The learned potential” is the interatomic potential of that search. Our DFT code, like VASP, is a plane-wave DFT code. These logs supplement a report on the compound, whose other calculations supply the inputs that aren't derived here.

S6, an ordered state, as relaxed in r²SCAN+rVV10 with no U, in fractional coordinates:
P31m; a 9.989, b 9.989, c 3.985, α 90.0, β 90.0, γ 120.0
Rb 3c 0.000 0.480 0.996
Cu 6d 0.331 0.170 0.497
B 1a 0.000 0.000 0.497
B 2b 0.667 0.333 0.495
O 6d 0.526 0.327 0.496
O 3c 0.137 0.000 0.498
Rb has 4 O at 2.79–2.80 Å; Cu has 2 O at 1.79–1.83 Å; B has 3 O at 1.37–1.38 Å.
By those neighbours, the Rb polyhedra share edges with one another and form chains; the Cu polyhedra share corners with one another and form isolated groups; no two B share an anion. All the bonds between cations and anions together form a three-dimensional network.

A calculation below may use another cell or other axes, or relax the structure again.

## Charges and bonding of RbCu2BO3 in polymorph S6

It is one ordered structure, in space group P-62m.

Bader's analysis divides space at the surfaces across which the electron density has no gradient, so that each nucleus has a basin. The basins were found in the density of all electrons, rebuilt from the projector-augmented waves, with the weights of Yu and Trinkle in critic2. The smooth valence density was then added up in them, since a grid can't resolve the cusps at the nuclei.

The cell has 21 atoms, and these vectors in Å, which fix the axes x, y and z and all fractional coordinates: a₁ = (0.0024, 0.0000, -3.9851); a₂ = (-9.9894, 0.0000, -0.0039); a₃ = (-4.9947, 8.6502, -0.0020). The density is that of r²SCAN+rVV10 in VASP at 600 eV, on a 6×3×3 mesh of k-points, and is tabulated on a grid of 60×144×144 points.

```
       N       E                     dE             d eps       ncg     rms          rms(c)
DAV:   1     0.189535286562E+04    0.18954E+04   -0.82295E+04  3880   0.183E+03
DAV:   2     0.680160108595E+02   -0.18273E+04   -0.17228E+04  5196   0.698E+02
DAV:   3    -0.266393721771E+03   -0.33441E+03   -0.32476E+03  6608   0.276E+02
DAV:   4    -0.291533790402E+03   -0.25140E+02   -0.24458E+02  6408   0.903E+01
DAV:   5    -0.293432938037E+03   -0.18991E+01   -0.18769E+01  6656   0.229E+01
DAV:   6    -0.293676441602E+03   -0.24350E+00   -0.24293E+00  7079   0.632E+00    0.121E+02
DAV:   7    -0.230481619807E+03    0.63195E+02   -0.31883E+01  4992   0.401E+01    0.350E+01
DAV:   8    -0.226246600191E+03    0.42350E+01   -0.45021E+00  7200   0.127E+01    0.359E+01
DAV:   9    -0.218914573608E+03    0.73320E+01   -0.10180E+01  7112   0.247E+01    0.292E+01
DAV:  10    -0.216518232714E+03    0.23963E+01   -0.10129E+01  7128   0.226E+01    0.187E+01
DAV:  11    -0.216707275297E+03   -0.18904E+00   -0.37030E+00  5264   0.224E+01    0.906E+00
DAV:  12    -0.216746784956E+03   -0.39510E-01   -0.15521E+00  6592   0.104E+01    0.113E+01
DAV:  13    -0.216642925774E+03    0.10386E+00   -0.10140E+00  5744   0.103E+01    0.111E+01
DAV:  14    -0.216567434121E+03    0.75492E-01   -0.25836E-01  5703   0.470E+00    0.115E+01
DAV:  15    -0.216553314974E+03    0.14119E-01   -0.47030E-02  6184   0.151E+00    0.120E+01
DAV:  16    -0.216540381673E+03    0.12933E-01   -0.51178E-02  6168   0.146E+00    0.138E+01
DAV:  17    -0.216476017749E+03    0.64364E-01   -0.30060E-01  7192   0.643E+00    0.207E+00
DAV:  18    -0.216483614638E+03   -0.75969E-02   -0.81808E-02  5118   0.155E+00    0.678E-01
DAV:  19    -0.216483990223E+03   -0.37558E-03   -0.60350E-03  6872   0.445E-01    0.946E-01
DAV:  20    -0.216481942828E+03    0.20474E-02   -0.15842E-02  5984   0.724E-01    0.168E+00
DAV:  21    -0.216481517482E+03    0.42535E-03   -0.24932E-03  6264   0.388E-01    0.900E-01
DAV:  22    -0.216481479545E+03    0.37938E-04   -0.16757E-03  5336   0.351E-01    0.285E-01
DAV:  23    -0.216481508866E+03   -0.29322E-04   -0.24825E-04  6640   0.101E-01    0.113E-01
DAV:  24    -0.216481528361E+03   -0.19494E-04   -0.54890E-05  5200   0.473E-02    0.177E-01
DAV:  25    -0.216481481203E+03    0.47157E-04   -0.83730E-05  5632   0.873E-02    0.759E-02
DAV:  26    -0.216481484154E+03   -0.29514E-05   -0.13051E-04  5904   0.626E-02    0.240E-01
DAV:  27    -0.216481485518E+03   -0.13638E-05   -0.99644E-06  2824   0.360E-02
   1 F= -.21648149E+03 E0= -.21648149E+03  d E =-.597302E-27
```

This is critic2's table, with the atoms in order of atomic number. Volumes are in bohr³, each of 0.14818 Å³. The last column has the valence electrons in each basin, and the columns cp, ncp and mult, which label the sites, aren't used. Nor are Pop and Lap, the sums of the whole density and its Laplacian, which the cusps spoil.

```
* Integrated atomic properties
# Integrable properties 1 to 4
# Id   cp   ncp   Name  Z   mult     Volume            Pop             Lap          electrons
  1    1    1      B    5   --   1.28686585E+01  2.62065883E+00 -1.09142382E+00  6.06592066E-01
  2    2    2      B    5   --   1.30490656E+01  2.62681281E+00 -1.87651701E+00  6.24262257E-01
  3    3    2      B    5   --   1.30490629E+01  2.62681258E+00 -1.88120169E+00  6.24262016E-01
  4    4    3      O    8   --   1.07929337E+02  9.45909347E+00 -1.54536893E-01  7.45868497E+00
  5    5    3      O    8   --   1.07941779E+02  9.45490337E+00 -1.64484079E-01  7.45869024E+00
  6    6    3      O    8   --   1.07932349E+02  9.45912232E+00  1.01753822E+00  7.45871314E+00
  7    7    3      O    8   --   1.07950452E+02  9.45923781E+00  9.41889315E-01  7.45873507E+00
  8    8    3      O    8   --   1.07940871E+02  9.45919232E+00  1.42055911E+00  7.45868863E+00
  9    9    3      O    8   --   1.07934790E+02  9.45488370E+00  1.30081577E+00  7.45866892E+00
  10   10   4      O    8   --   1.09388199E+02  9.44560328E+00 -1.20501834E+00  7.40794789E+00
  11   11   4      O    8   --   1.09386185E+02  9.43946731E+00 -1.02140170E+00  7.40789452E+00
  12   12   4      O    8   --   1.09387525E+02  9.44556003E+00 -1.63792815E+00  7.40790601E+00
  13   13   5      Cu   29  --   1.33867782E+02  2.74364201E+01  2.59107420E+00  1.04373836E+01
  14   14   5      Cu   29  --   1.33887545E+02  2.73919054E+01  2.42422263E+00  1.04372790E+01
  15   15   5      Cu   29  --   1.33869092E+02  2.74364215E+01  1.17269320E+00  1.04373849E+01
  16   16   5      Cu   29  --   1.33884609E+02  2.73994906E+01  1.07962692E+00  1.04373016E+01
  17   17   5      Cu   29  --   1.33887186E+02  2.73994584E+01  1.76751935E-01  1.04372728E+01
  18   18   5      Cu   29  --   1.33891397E+02  2.73918748E+01  3.32305232E-01  1.04372517E+01
  19   19   6      Rb   37  --   1.68584128E+02  3.85322975E+01 -9.67563240E-01  8.18169205E+00
  20   20   6      Rb   37  --   1.68583890E+02  3.85322971E+01 -1.17015057E+00  8.18169168E+00
  21   21   6      Rb   37  --   1.68561371E+02  3.90715592E+01 -1.28725105E+00  8.18170269E+00
------------------------------------------------------------------------------------------------
  Sum                            2.32377527E+03  3.73543072E+02 -3.05662162E-11  1.56000006E+02
```

critic2 took 3.6 s, reading the grids included, with 16 threads (AMD EPYC).

The basins hold 156.000 of the cell's 156 valence electrons, and fill 344.35 of its 344.35 Å³. An atom's charge is the valence count that the calculation gives it, less the electrons N in its basin. Its radius is that of a sphere of the basin's volume.

| Site | Atoms | Fractional position | Valence | N | Charge (e) | Volume (Å³) | Radius (Å) |
| --- | --- | --- | --- | --- | --- | --- | --- |
| Rb | 3 | 0.004 0.520 0.480 | 9 | 8.182 | +0.818 | 24.98 | 1.81 |
| Cu | 6 | 0.503 0.830 0.839 | 11 | 10.437 | +0.563 | 19.84 | 1.68 |
| B1 | 1 | 0.503 0.000 0.000 | 3 | 0.607 | +2.393 | 1.91 | 0.77 |
| B2 | 2 | 0.505 0.667 0.667 | 3 | 0.624 | +2.376 | 1.93 | 0.77 |
| O1 | 6 | 0.504 0.673 0.801 | 6 | 7.459 | -1.459 | 15.99 | 1.56 |
| O2 | 3 | 0.502 0.000 0.863 | 6 | 7.408 | -1.408 | 16.21 | 1.57 |

For an error bar the charges were found again in r²SCAN with lighter settings: 500 eV, a 3×2×2 mesh, a grid of 48×120×120 points and no rVV10.

```
* Integrated atomic properties
# Integrable properties 1 to 4
# Id   cp   ncp   Name  Z   mult     Volume            Pop             Lap          electrons
  1    1    1      B    5   --   1.35501462E+01  2.66980010E+00 -3.87643840E-01  6.25357671E-01
  2    2    2      B    5   --   1.37146413E+01  2.66398619E+00 -3.21024722E+00  6.42976087E-01
  3    3    2      B    5   --   1.37146388E+01  2.66398636E+00 -3.21339236E+00  6.42976247E-01
  4    4    3      O    8   --   1.07761672E+02  9.52937478E+00  2.69176327E+00  7.45177762E+00
  5    5    3      O    8   --   1.07765033E+02  9.52280156E+00  2.65692702E+00  7.45165564E+00
  6    6    3      O    8   --   1.07790192E+02  9.52973965E+00  1.16878241E-01  7.45213469E+00
  7    7    3      O    8   --   1.07798045E+02  9.53163713E+00  1.06015608E-01  7.45202159E+00
  8    8    3      O    8   --   1.07748746E+02  9.53112115E+00  1.20062446E+00  7.45151246E+00
  9    9    3      O    8   --   1.07741257E+02  9.52263883E+00  8.42188004E-01  7.45149202E+00
  10   10   4      O    8   --   1.09249576E+02  9.40925200E+00 -1.50078776E+00  7.39902096E+00
  11   11   4      O    8   --   1.09255931E+02  9.41286414E+00 -1.36128727E+00  7.39910175E+00
  12   12   4      O    8   --   1.09252095E+02  9.40920404E+00 -9.59281828E-01  7.39897722E+00
  13   13   5      Cu   29  --   1.33816075E+02  2.70898982E+01  1.06613148E+00  1.04398760E+01
  14   14   5      Cu   29  --   1.33830126E+02  2.70704805E+01  9.63660615E-01  1.04397145E+01
  15   15   5      Cu   29  --   1.33816325E+02  2.70898609E+01  1.11307821E-02  1.04398386E+01
  16   16   5      Cu   29  --   1.33832054E+02  2.70758179E+01 -1.86883825E-02  1.04397990E+01
  17   17   5      Cu   29  --   1.33841710E+02  2.70757417E+01  7.32604429E-02  1.04397321E+01
  18   18   5      Cu   29  --   1.33842293E+02  2.70703844E+01  1.36883085E-01  1.04396277E+01
  19   19   6      Rb   37  --   1.68494016E+02  3.46959526E+01  3.02299025E-01  8.18080423E+00
  20   20   6      Rb   37  --   1.68491839E+02  3.46959441E+01  2.26235453E-01  8.18079572E+00
  21   21   6      Rb   37  --   1.68468861E+02  3.47084414E+01  2.57331179E-01  8.18081152E+00
------------------------------------------------------------------------------------------------
  Sum                            2.32377527E+03  3.59968928E+02 -6.92884639E-12  1.56000003E+02
```

critic2 took 2.3 s, reading the grids included, with 16 threads (AMD EPYC).

Then they were found with those settings in the hybrid HSE06.

```
       N       E                     dE             d eps       ncg     rms          rms(c)
DAV:   1    -0.149036643120E+03   -0.14904E+03   -0.25813E+00  1590   0.166E+01    0.626E+00
DAV:   2    -0.149045344462E+03   -0.87013E-02   -0.11786E+00  1400   0.125E+01    0.814E+00
DAV:   3    -0.149044017441E+03    0.13270E-02   -0.13782E-01  1970   0.282E+00    0.570E+00
DAV:   4    -0.149040075886E+03    0.39416E-02   -0.13883E-02  1650   0.918E-01    0.415E+00
DAV:   5    -0.149035942518E+03    0.41334E-02   -0.69101E-03  1520   0.855E-01    0.284E+00
DAV:   6    -0.149034243466E+03    0.16991E-02   -0.20164E-03  1200   0.353E-01    0.199E+00
DAV:   7    -0.149033287023E+03    0.95644E-03   -0.59134E-04   770   0.165E-01    0.145E+00
DAV:   8    -0.149032780870E+03    0.50615E-03   -0.42374E-04   750   0.124E-01    0.105E+00
DAV:   9    -0.149032525451E+03    0.25542E-03   -0.29768E-04   690   0.129E-01    0.768E-01
DAV:  10    -0.149032399227E+03    0.12622E-03   -0.25850E-04   660   0.115E-01    0.553E-01
DAV:  11    -0.149032343142E+03    0.56085E-04   -0.20126E-04   600   0.102E-01    0.397E-01
DAV:  12    -0.149032321952E+03    0.21190E-04   -0.16021E-04   600   0.871E-02    0.280E-01
DAV:  13    -0.149032317667E+03    0.42848E-05   -0.12439E-04   630   0.778E-02    0.195E-01
DAV:  14    -0.149032320505E+03   -0.28381E-05   -0.95528E-05   600   0.649E-02
   1 F= -.14903232E+03 E0= -.14903232E+03  d E =-.541866E-24
```

```
* Integrated atomic properties
# Integrable properties 1 to 4
# Id   cp   ncp   Name  Z   mult     Volume            Pop             Lap          electrons
  1    1    1      B    5   --   1.36746650E+01  2.68260717E+00 -3.53505661E-01  6.38099479E-01
  2    2    2      B    5   --   1.38435652E+01  2.67691376E+00 -3.20099646E+00  6.55877075E-01
  3    3    2      B    5   --   1.38436603E+01  2.67691667E+00 -3.20513922E+00  6.55879838E-01
  4    4    3      O    8   --   1.08274535E+02  9.53640107E+00  2.43128628E+00  7.45827757E+00
  5    5    3      O    8   --   1.08296144E+02  9.53002173E+00  2.40139968E+00  7.45832413E+00
  6    6    3      O    8   --   1.08301627E+02  9.53676967E+00 -1.28652638E-01  7.45864107E+00
  7    7    3      O    8   --   1.08326763E+02  9.53882484E+00 -1.37509251E-01  7.45867160E+00
  8    8    3      O    8   --   1.08262762E+02  9.53816684E+00  1.06437498E+00  7.45802334E+00
  9    9    3      O    8   --   1.08259227E+02  9.52973409E+00  9.93386385E-01  7.45804211E+00
  10   10   4      O    8   --   1.10579706E+02  9.41169102E+00 -1.50091805E+00  7.40175314E+00
  11   11   4      O    8   --   1.10581471E+02  9.41519752E+00 -1.45859088E+00  7.40175194E+00
  12   12   4      O    8   --   1.10577388E+02  9.41156693E+00 -1.39107907E+00  7.40163345E+00
  13   13   5      Cu   29  --   1.32005777E+02  2.70790521E+01  1.28275745E+00  1.04293098E+01
  14   14   5      Cu   29  --   1.32029590E+02  2.70597229E+01  1.19045341E+00  1.04292790E+01
  15   15   5      Cu   29  --   1.32009141E+02  2.70790656E+01  4.34999945E-01  1.04293231E+01
  16   16   5      Cu   29  --   1.32026628E+02  2.70650112E+01  4.05726976E-01  1.04293053E+01
  17   17   5      Cu   29  --   1.32031619E+02  2.70648583E+01  1.71299367E-01  1.04291653E+01
  18   18   5      Cu   29  --   1.32037976E+02  2.70595877E+01  2.61219813E-01  1.04291568E+01
  19   19   6      Rb   37  --   1.69613728E+02  3.46879945E+01  3.90276946E-01  8.17316828E+00
  20   20   6      Rb   37  --   1.69610991E+02  3.46879600E+01  1.71469270E-01  8.17315012E+00
  21   21   6      Rb   37  --   1.69588309E+02  3.47004718E+01  1.77740738E-01  8.17317099E+00
------------------------------------------------------------------------------------------------
  Sum                            2.32377527E+03  3.59968535E+02 -1.18434984E-11  1.56000003E+02
```

The error bar is the root of the sum of the squares of the two changes in each element's mean. It covers the settings and the choice between these two functionals, and not the choice of how to divide space.

| Element | First run (e) | Lighter settings (e) | HSE06 (e) | ± |
| --- | --- | --- | --- | --- |
| Rb | +0.818 | +0.819 | +0.827 | 0.008 |
| Cu | +0.563 | +0.560 | +0.571 | 0.011 |
| B | +2.382 | +2.363 | +2.350 | 0.023 |
| O | -1.442 | -1.434 | -1.439 | 0.009 |

Hirshfeld's rule divides space otherwise. It shares the density at each point among the atoms in proportion to their free, neutral densities, and usually gives smaller charges. Here it was applied to the smooth valence density of the first run.

```
* Integrated atomic properties
# Integrable properties 1 to 4
# Id   cp   ncp   Name  Z   mult     Volume            Pop             Lap          electrons
  1    1    1      B    5   --   9.57476045E+01  4.77331200E+00  4.19447668E+00  2.77867449E+00
  2    2    2      B    5   --   8.41403484E+01  4.80095282E+00  4.04518722E+00  2.81961085E+00
  3    3    2      B    5   --   8.41402818E+01  4.80094721E+00  4.04512949E+00  2.81960550E+00
  4    4    3      O    8   --   6.12684981E+01  8.34178923E+00 -2.30399557E+00  6.33173448E+00
  5    5    3      O    8   --   6.12765571E+01  8.33758528E+00 -2.30344861E+00  6.33173180E+00
  6    6    3      O    8   --   6.12685060E+01  8.34178933E+00 -2.30189514E+00  6.33173458E+00
  7    7    3      O    8   --   6.12777946E+01  8.34185968E+00 -2.30219948E+00  6.33170205E+00
  8    8    3      O    8   --   6.12777533E+01  8.34186602E+00 -2.30526095E+00  6.33170800E+00
  9    9    3      O    8   --   6.12765833E+01  8.33758609E+00 -2.30423399E+00  6.33173256E+00
  10   10   4      O    8   --   5.90059539E+01  8.31588439E+00 -2.21049522E+00  6.26602185E+00
  11   11   4      O    8   --   5.90072277E+01  8.30980767E+00 -2.20954303E+00  6.26601484E+00
  12   12   4      O    8   --   5.90059542E+01  8.31588429E+00 -2.21403078E+00  6.26602178E+00
  13   13   5      Cu   29  --   1.41926134E+02  2.77516553E+01  4.21156370E-01  1.07620081E+01
  14   14   5      Cu   29  --   1.41949423E+02  2.77072280E+01  4.21601472E-01  1.07619925E+01
  15   15   5      Cu   29  --   1.41926153E+02  2.77516556E+01  4.22538142E-01  1.07620084E+01
  16   16   5      Cu   29  --   1.41945612E+02  2.77148199E+01  4.23096617E-01  1.07620253E+01
  17   17   5      Cu   29  --   1.41945568E+02  2.77148171E+01  4.20678157E-01  1.07620226E+01
  18   18   5      Cu   29  --   1.41949434E+02  2.77072280E+01  4.20257234E-01  1.07619926E+01
  19   19   6      Rb   37  --   2.21157118E+02  3.90990324E+01  1.88012559E+00  8.74053621E+00
  20   20   6      Rb   37  --   2.21156930E+02  3.90990293E+01  1.88025011E+00  8.74053312E+00
  21   21   6      Rb   37  --   2.21125839E+02  3.96383429E+01  1.88060567E+00  8.74059418E+00
------------------------------------------------------------------------------------------------
  Sum                            2.32377527E+03  3.73543072E+02 -3.92952115E-10  1.56000006E+02
```

critic2 took 12.4 s, reading the grids included, with 16 threads (AMD EPYC).

| Element | Valence | Mean N | Hirshfeld charge (e) | Bader charge (e) |
| --- | --- | --- | --- | --- |
| Rb | 9 | 8.741 | +0.259 | +0.818 |
| Cu | 11 | 10.762 | +0.238 | +0.563 |
| B | 3 | 2.806 | +0.194 | +2.382 |
| O | 6 | 6.310 | -0.310 | -1.442 |

The nominal charges are oxidation states that were assumed with the composition, and not calculated, so they need not be this structure's. Against them the mean Bader charges are Rb +0.82 for +1 (82%), Cu +0.56 for +1 (56%), B +2.38 for +3 (79%) and O -1.44 for -2 (72%).

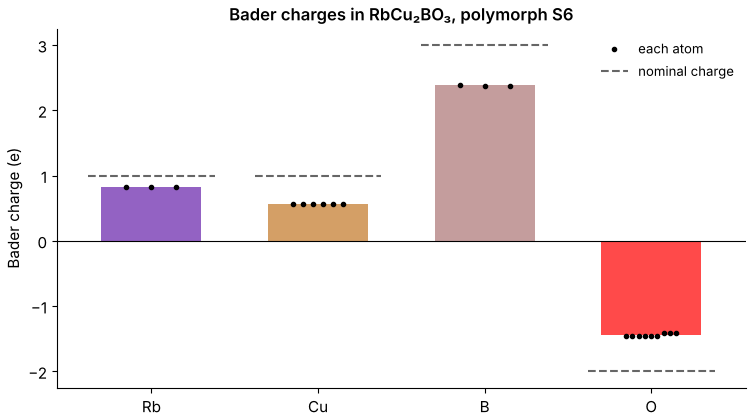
The Bader charge of each atom (dots) and each element's mean (bars), with the assumed nominal charges (dashed).

Neighbours are pairs with no third atom in the sphere that they span, and within 1.2 times either atom's nearest distance, with each distance scaled by the two covalent radii. A contact with under a fifth of the density of the densest one between the same elements is left out, as is one whose line dips twice. Along each pair's straight line the density of all electrons was interpolated, and its least value found. That lies close to the bond critical point of an unbent bond. It is low where closed shells touch, and higher where electrons are shared. Its place divides the distance into two radii.

| Pair | Distance (Å) | In the cell | Least density (e/Å³) | First radius (Å) | Second radius (Å) |
| --- | --- | --- | --- | --- | --- |
| B1–O2 | 1.367 | 3 | 1.419 | 0.45 | 0.92 |
| B2–O1 | 1.376 | 6 | 1.388 | 0.45 | 0.92 |
| Cu–O1 | 1.790 | 6 | 0.909 | 0.88 | 0.91 |
| Cu–O2 | 1.829 | 6 | 0.812 | 0.90 | 0.93 |
| Cu–Cu | 2.784 | 1 | 0.163 | 1.39 | 1.39 |
| Cu–Cu | 2.785 | 2 | 0.163 | 1.39 | 1.39 |
| Rb–O1 | 2.794 | 8 | 0.132 | 1.48 | 1.31 |
| Rb–O1 | 2.795 | 4 | 0.132 | 1.48 | 1.31 |
| Rb–Cu | 3.401 | 4 | 0.057 | 1.73 | 1.67 |
| Rb–Cu | 3.402 | 2 | 0.057 | 1.74 | 1.67 |
| Rb–Cu | 3.405 | 2 | 0.056 | 1.74 | 1.67 |
| Rb–Cu | 3.406 | 4 | 0.056 | 1.74 | 1.67 |

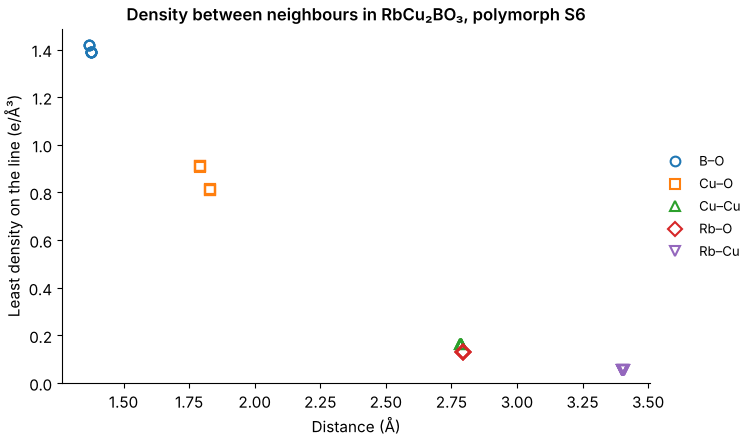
The least electron density on the straight line between each pair of neighbours, against their distance.

This is the density in e/Å³ along the densest contact of each pair of elements, against the share of the way from the first atom to the second.

| Share | B–O, 1.37 Å | Cu–O, 1.79 Å | Cu–Cu, 2.78 Å | Rb–O, 2.79 Å | Rb–Cu, 3.40 Å |
| --- | --- | --- | --- | --- | --- |
| 0.15 | 12 | 42.1 | 15.8 | 10.5 | 4.53 |
| 0.20 | 4.25 | 24.3 | 5.03 | 3.44 | 2.18 |
| 0.25 | 2.03 | 11.6 | 1.77 | 2.03 | 1.17 |
| 0.30 | 1.47 | 5.29 | 0.756 | 1.2 | 0.576 |
| 0.35 | 1.44 | 2.52 | 0.391 | 0.67 | 0.27 |
| 0.40 | 1.58 | 1.4 | 0.241 | 0.362 | 0.131 |
| 0.45 | 1.82 | 0.986 | 0.18 | 0.205 | 0.0732 |
| 0.50 | 2.14 | 0.913 | 0.163 | 0.14 | 0.057 |
| 0.55 | 2.56 | 1.05 | 0.18 | 0.138 | 0.0644 |
| 0.60 | 3.11 | 1.36 | 0.241 | 0.196 | 0.0951 |
| 0.65 | 3.83 | 1.89 | 0.391 | 0.332 | 0.16 |
| 0.70 | 4.73 | 2.67 | 0.756 | 0.615 | 0.303 |
| 0.75 | 5.77 | 3.8 | 1.77 | 1.2 | 0.689 |
| 0.80 | 7.14 | 5.25 | 5.03 | 2.34 | 1.97 |
| 0.85 | 11.6 | 7.11 | 15.8 | 4.39 | 7.37 |

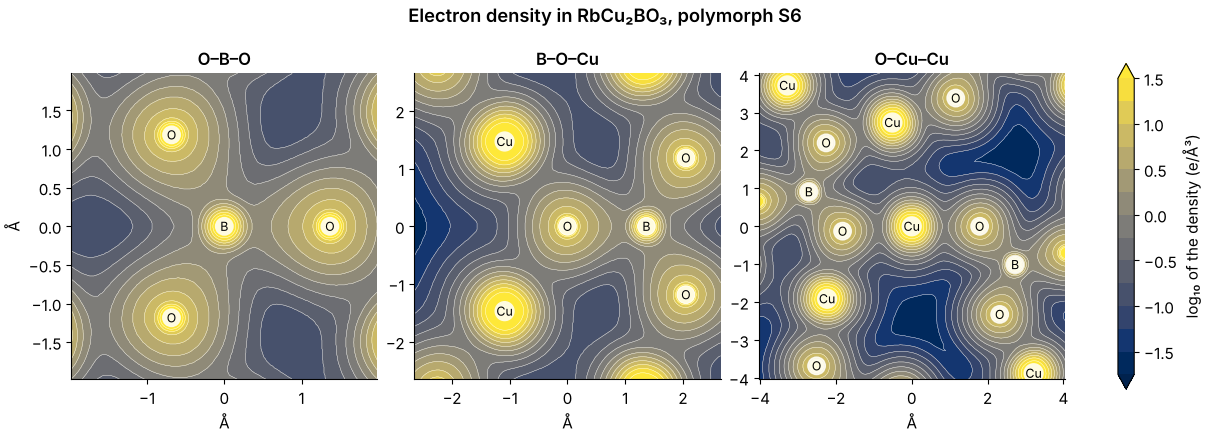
The density of all electrons in planes through O–B–O, B–O–Cu and O–Cu–Cu, with contours a quarter of a decade apart. Atoms within 0.35 Å of a plane are labelled.

The electron localisation function, ELF, is near 1 where electrons pair, 0.5 in a uniform gas, and near 0 between closed shells. It was found from the smooth valence orbitals on a grid of 24×60×60 points, so it is only qualitative near a nucleus, and means nothing inside the cores. These are its values along the same lines.

| Share | B–O | Cu–O | Cu–Cu | Rb–O | Rb–Cu |
| --- | --- | --- | --- | --- | --- |
| 0.25 | 0.46 | 0.01 | 0.23 | 0.89 | 0.89 |
| 0.30 | 0.66 | 0.05 | 0.24 | 0.88 | 0.83 |
| 0.35 | 0.80 | 0.09 | 0.21 | 0.81 | 0.65 |
| 0.40 | 0.86 | 0.11 | 0.20 | 0.58 | 0.28 |
| 0.45 | 0.88 | 0.18 | 0.18 | 0.21 | 0.06 |
| 0.50 | 0.89 | 0.32 | 0.15 | 0.06 | 0.04 |
| 0.55 | 0.89 | 0.52 | 0.18 | 0.06 | 0.07 |
| 0.60 | 0.87 | 0.75 | 0.20 | 0.25 | 0.17 |
| 0.65 | 0.83 | 0.85 | 0.21 | 0.60 | 0.24 |
| 0.70 | 0.77 | 0.84 | 0.24 | 0.80 | 0.24 |
| 0.75 | 0.68 | 0.80 | 0.23 | 0.86 | 0.25 |

| Pair | Mean ELF where the density is least |
| --- | --- |
| B–O | 0.73 |
| Cu–O | 0.25 |
| Cu–Cu | 0.15 |
| Rb–O | 0.05 |
| Rb–Cu | 0.04 |

Only the outer shell of B counts in this ELF, which raises it beside that element even where a bond is ionic. A high value there doesn't show covalent bonding.

Its maxima above 0.6 that lie over 0.45 Å from every nucleus mark bonding pairs, lone pairs, or the closed outer shell of an anion or a cation. One this close to a heavy atom can lie inside its core. In a void with almost no density the function is unreliable. Those over 0.5 Å beyond the nearest atom's covalent radius aren't listed. This is the highest beside each site.

| Nearest site | ELF | Fractional position | Distance (Å) | Next nearest | Its distance (Å) |
| --- | --- | --- | --- | --- | --- |
| Rb | 0.90 | 0.000 0.450 0.567 | 0.80 | O1 | 2.53 |
| B1 | 0.89 | 0.500 0.067 0.000 | 0.67 | O2 | 0.70 |
| O1 | 0.89 | 0.500 0.133 0.383 | 0.61 | B2 | 1.80 |
| B2 | 0.88 | 0.500 0.267 0.333 | 0.67 | O1 | 0.71 |
| O2 | 0.86 | 0.500 0.200 0.950 | 0.58 | Cu | 1.25 |

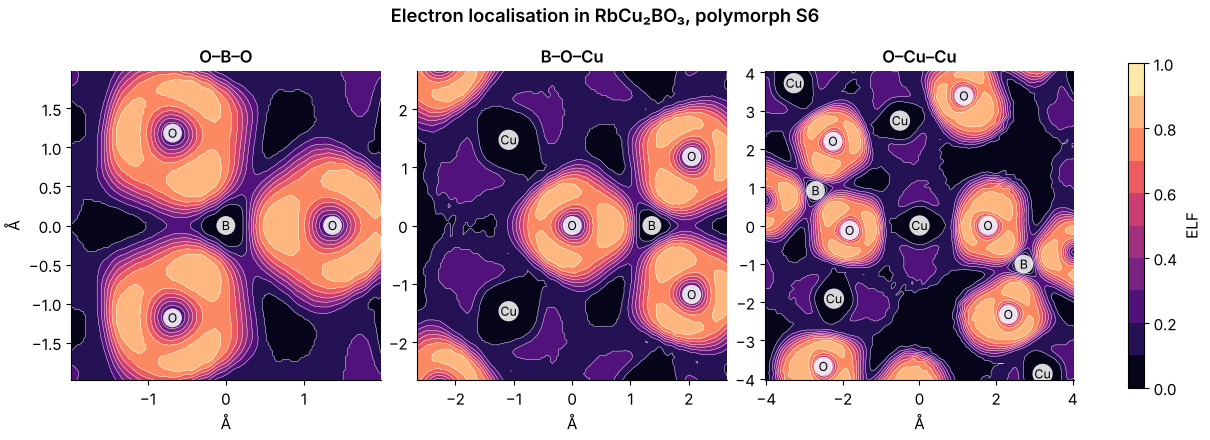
The electron localisation function of the valence electrons in planes through O–B–O, B–O–Cu and O–Cu–Cu. Atoms within 0.35 Å of a plane are labelled, and values inside their cores mean nothing. Any specks or ragged edges where the density is low are numerical noise.

VASP averages an electron's electrostatic energy in the smooth density over a small sphere round each nucleus. Between atoms of one element, a lower energy tends to bind the core electrons more tightly. It isn't a core level, which also feels exchange and correlation, and the true shape of the atom's own shells inside its sphere. So calculated core levels can split by more or less. These are VASP's values in eV, with the atoms in order of atomic number.

```
 average (electrostatic) potential at core
       1 -32.8431       2 -31.7588       3 -31.7588       4-122.0600       5-122.0601
       6-122.0600       7-122.0608       8-122.0608       9-122.0601      10-123.4855
      11-123.4858      12-123.4854      13 -62.2514      14 -62.2511      15 -62.2514
      16 -62.2508      17 -62.2508      18 -62.2511      19 -58.5305      20 -58.5305
      21 -58.5290
```

| Site | Energy at the core (eV) | Below the element's mean (eV) | Madelung potential of the Bader charges (V) | Of the nominal charges (V) |
| --- | --- | --- | --- | --- |
| Rb | -58.530 | 0.00 | -6.92 | -8.75 |
| Cu | -62.251 | 0.00 | -8.51 | -13.24 |
| B1 | -32.843 | +0.72 | -33.71 | -44.48 |
| B2 | -31.759 | -0.36 | -33.73 | -44.79 |
| O1 | -122.060 | -0.48 | +19.61 | +25.97 |
| O2 | -123.486 | +0.95 | +19.71 | +27.51 |

The Madelung potentials are Ewald sums over point charges at the other nuclei. A higher one binds electrons more tightly, but it leaves out the atom's own charge and the shapes of its neighbours, so it need not follow small shifts. Their energy, E = ½ Σ qV, is -12.89 eV per atom with the Bader charges and -23.44 with the nominal ones.

## Thermal expansion and heat capacity of polymorph S6

The phonons here are calculated in the learned interatomic potential that was used for the structure search.

A harmonic crystal doesn't expand. A real one does because its frequencies change with strain, so that straining it can lower the phonons' free energy at the cost of some elastic energy. Two routes are taken. The first expands to first order about the static structure, which gives every direction. The second finds the least of the free energy over several volumes, which also gives the bulk modulus against temperature, but it keeps the static shape of the cell at each volume. Neither includes the change of frequency that the phonons' own amplitudes bring.

### Polymorph S6

The structure (P-62m, 21 atoms) was taken from DFT and relaxed again in the learned potential, since phonons need a structure at rest in the forces that are used. Its volume went from 16.398 to 17.135 Å³ per atom, a change of 4.5%, and the furthest that an atom moved within the cell was 0.091 Å. The conventional cell is then a = 10.004, b = 10.004 and c = 4.152 Å, with α = 90.0°, β = 90.0° and γ = 120.0°.

The force constants come from moving each of the 21 atoms of the primitive cell by ±0.02 Å along three axes, in a supercell of 1911 atoms. On a mesh of 16×8×8 wave vectors, which avoids Γ, the frequencies reach 41.01 THz and average 12.26 THz. The lowest is 0.13 THz, so none on this mesh is imaginary.

The softest interpolated modes were calculated again in supercells that hold their wave vectors, which are given in the conventional cell's reciprocal axes.

| q | Atoms in the supercell | Lowest mode as interpolated (THz) | Calculated directly (THz) |
| --- | --- | --- | --- |
| (0, 0, 1/8) | 168 | 0.13i | 0.35 |

The mesh's modes are spread as follows, per atom of the crystal. Each mode is divided among the elements by their shares of its kinetic energy.

| Frequency (THz) | All | B | O | Cu | Rb |
| --- | --- | --- | --- | --- | --- |
| 0.00 to 1.37 | 0.1708 | 0.0047 | 0.0313 | 0.0826 | 0.0521 |
| 1.37 to 2.73 | 0.4302 | 0.0071 | 0.0746 | 0.1467 | 0.2017 |
| 2.73 to 4.10 | 0.4324 | 0.0049 | 0.0416 | 0.2506 | 0.1352 |
| 4.10 to 5.47 | 0.2816 | 0.0099 | 0.1054 | 0.1379 | 0.0285 |
| 5.47 to 6.84 | 0.2715 | 0.0121 | 0.1522 | 0.0987 | 0.0086 |
| 6.84 to 8.20 | 0.1279 | 0.0040 | 0.1012 | 0.0209 | 0.0018 |
| 9.57 to 10.94 | 0.0449 | 0.0073 | 0.0320 | 0.0055 | 0.0001 |
| 10.94 to 12.30 | 0.1456 | 0.0193 | 0.0909 | 0.0349 | 0.0004 |
| 12.30 to 13.67 | 0.0693 | 0.0022 | 0.0554 | 0.0116 | 0.0001 |
| 13.67 to 15.04 | 0.0259 | 0.0006 | 0.0184 | 0.0070 | 0.0000 |
| 15.04 to 16.41 | 0.0952 | 0.0154 | 0.0529 | 0.0269 | 0.0000 |
| 16.41 to 17.77 | 0.0368 | 0.0004 | 0.0310 | 0.0054 | 0.0000 |
| 17.77 to 19.14 | 0.0108 | 0.0000 | 0.0086 | 0.0021 | 0.0000 |
| 19.14 to 20.51 | 0.0476 | 0.0389 | 0.0087 | 0.0000 | 0.0000 |
| 20.51 to 21.87 | 0.2779 | 0.0898 | 0.1729 | 0.0152 | 0.0000 |
| 21.87 to 23.24 | 0.0917 | 0.0096 | 0.0749 | 0.0071 | 0.0000 |
| 23.24 to 24.61 | 0.0113 | 0.0004 | 0.0099 | 0.0011 | 0.0000 |
| 28.71 to 30.08 | 0.0952 | 0.0000 | 0.0935 | 0.0017 | 0.0000 |
| 30.08 to 31.44 | 0.0476 | 0.0000 | 0.0466 | 0.0010 | 0.0000 |
| 36.91 to 38.28 | 0.1092 | 0.0778 | 0.0314 | 0.0000 | 0.0000 |
| 38.28 to 39.65 | 0.0954 | 0.0674 | 0.0280 | 0.0000 | 0.0000 |
| 39.65 to 41.01 | 0.0811 | 0.0569 | 0.0241 | 0.0000 | 0.0000 |

#### Heat capacity and entropy

With x = hν/kT, a mode adds k·x²eˣ/(eˣ − 1)² to the heat capacity, k[x/(eˣ − 1) − ln(1 − e⁻ˣ)] to the entropy, and hν/2 + kT ln(1 − e⁻ˣ) to the free energy. These are averaged over the mesh, and given per atom. The mean square frequency is 290.61 THz², which corresponds to a Debye temperature of (h/k)·√(5⟨ν²⟩/3) = 1056 K.

| T (K) | Free energy (meV) | Energy (meV) | Entropy (k) | Cv (k) | Cv (J/(g K)) |
| --- | --- | --- | --- | --- | --- |
| 0 | 76.04 | 76.04 | 0.0000 | 0.0000 | 0.0000 |
| 30 | 75.87 | 76.42 | 0.2158 | 0.4108 | 0.0881 |
| 40 | 75.62 | 76.86 | 0.3608 | 0.6036 | 0.1295 |
| 50 | 75.24 | 77.46 | 0.5144 | 0.7763 | 0.1665 |
| 75 | 73.72 | 79.51 | 0.8966 | 1.1090 | 0.2378 |
| 100 | 71.40 | 82.16 | 1.2486 | 1.3357 | 0.2865 |
| 125 | 68.37 | 85.23 | 1.5654 | 1.5029 | 0.3223 |
| 150 | 64.68 | 88.61 | 1.8517 | 1.6374 | 0.3512 |
| 200 | 55.59 | 96.15 | 2.3536 | 1.8535 | 0.3975 |
| 250 | 44.50 | 104.53 | 2.7865 | 2.0271 | 0.4348 |
| 300 | 31.65 | 113.58 | 3.1692 | 2.1706 | 0.4655 |
| 350 | 17.24 | 123.20 | 3.5130 | 2.2902 | 0.4912 |
| 400 | 1.42 | 133.29 | 3.8255 | 2.3898 | 0.5125 |
| 450 | −15.69 | 143.77 | 4.1120 | 2.4728 | 0.5303 |
| 500 | −33.98 | 154.57 | 4.3762 | 2.5420 | 0.5452 |
| 600 | −73.78 | 176.96 | 4.8496 | 2.6484 | 0.5680 |
| 700 | −117.39 | 200.13 | 5.2639 | 2.7240 | 0.5842 |
| 800 | −164.37 | 223.85 | 5.6314 | 2.7788 | 0.5960 |
| 900 | −214.34 | 247.98 | 5.9611 | 2.8194 | 0.6047 |
| 1000 | −267.01 | 272.42 | 6.2598 | 2.8501 | 0.6113 |

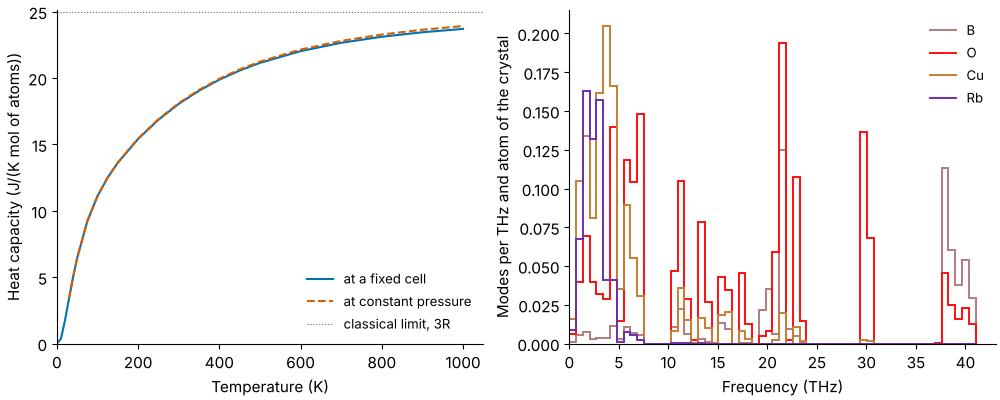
The lattice's heat capacity in S6 (left), and the density of the phonons from which it comes, divided among the elements by their shares of each mode's kinetic energy (right).

#### Stiffness

The cell was strained by ±0.6% in each of the six Voigt directions, with shears as engineering strains, and its atoms were relaxed each time. x, y and z are the Cartesian axes in which the conventional cell's unit vectors are a = (0.500, −0.866, 0.000), b = (0.500, 0.866, 0.000), c = (0.000, 0.000, 1.000). Stresses are in GPa, and positive in tension.

| Strain | xx | yy | zz | yz | xz | xy | Energy (meV/atom) | Largest shift (Å) |
| --- | --- | --- | --- | --- | --- | --- | --- | --- |
| +xx | 0.588 | 0.268 | 0.109 | 0.000 | 0.000 | 0.000 | 0.189 | 0.026 |
| −xx | −0.591 | −0.275 | −0.113 | 0.000 | 0.000 | 0.000 | 0.189 | 0.026 |
| +yy | 0.272 | 0.585 | 0.109 | 0.000 | 0.000 | 0.000 | 0.188 | 0.026 |
| −yy | −0.273 | −0.595 | −0.113 | 0.000 | 0.000 | 0.000 | 0.190 | 0.026 |
| +zz | 0.109 | 0.109 | 0.125 | 0.000 | 0.000 | 0.000 | 0.040 | 0.008 |
| −zz | −0.113 | −0.113 | −0.126 | 0.000 | 0.000 | 0.000 | 0.040 | 0.008 |
| +yz | 0.001 | 0.000 | 0.000 | 0.027 | 0.000 | 0.000 | 0.009 | 0.012 |
| −yz | 0.001 | 0.000 | 0.001 | −0.027 | 0.000 | 0.000 | 0.009 | 0.012 |
| +xz | 0.001 | 0.001 | 0.001 | 0.000 | 0.027 | 0.000 | 0.009 | 0.012 |
| −xz | 0.000 | 0.001 | 0.001 | 0.000 | −0.027 | 0.000 | 0.009 | 0.012 |
| +xy | −0.002 | 0.002 | 0.000 | 0.000 | 0.000 | 0.159 | 0.051 | 0.012 |
| −xy | −0.002 | 0.002 | 0.000 | 0.000 | 0.000 | −0.159 | 0.051 | 0.012 |

Each column of the stiffness is the difference between two such stresses over 0.012. So C₁₁ = (0.588 − (−0.591))/0.012 = 98.3 GPa. Making the matrix symmetric and giving it the relaxed structure's symmetry changes no entry by more than 0.1 GPa.

| C (GPa) | xx | yy | zz | yz | xz | xy |
| --- | --- | --- | --- | --- | --- | --- |
| xx | 98.3 | 45.4 | 18.6 | 0.0 | 0.0 | 0.0 |
| yy | 45.4 | 98.3 | 18.6 | 0.0 | 0.0 | 0.0 |
| zz | 18.6 | 18.6 | 20.9 | 0.0 | 0.0 | 0.0 |
| yz | 0.0 | 0.0 | 0.0 | 4.4 | 0.0 | 0.0 |
| xz | 0.0 | 0.0 | 0.0 | 0.0 | 4.4 | 0.0 |
| xy | 0.0 | 0.0 | 0.0 | 0.0 | 0.0 | 26.4 |

Its least eigenvalue is 4.4 GPa, so it resists every strain. Its inverse is the compliance S, and one over the sum of S's upper left nine entries is the static bulk modulus under even pressure, 20.8 GPa.

#### Grüneisen parameters

The force constants were calculated again in each of the twelve strained cells. A mode with eigenvector e and angular frequency ω then has γᵢ = −⟨e|∂D/∂εᵢ|e⟩/(2ω²) = −∂ln ω/∂εᵢ, where D is the dynamical matrix, and its volume parameter is the mean of γ along x, y and z. The optical modes at Γ are these. Each tensor is given the relaxed structure's symmetry, since a supercell can have less. Modes within 0.005 THz share their mean. No separate long-range electric term is added to the phonons, so the splitting of longitudinal from transverse optical modes is missing at Γ and rough near it.

| Mode | THz | Mostly | γ xx | γ yy | γ zz | γ volume |
| --- | --- | --- | --- | --- | --- | --- |
| 4 | 1.36 | Rb 52% | −2.51 | −2.51 | 0.12 | −1.64 |
| 5 | 1.37 | Rb 52% | −2.05 | −2.05 | −0.41 | −1.50 |
| 6 | 1.50 | Cu 55% | 0.27 | 0.27 | 0.41 | 0.32 |
| 7 | 1.54 | O 51% | −6.31 | −6.31 | −1.86 | −4.83 |
| 8 | 1.68 | Cu 75% | −3.70 | −3.70 | −1.17 | −2.86 |
| 9 | 1.69 | Cu 75% | −3.70 | −3.70 | −1.17 | −2.86 |
| 10 | 1.87 | Rb 89% | 1.83 | 1.83 | 1.53 | 1.73 |
| 11 | 2.43 | Rb 97% | 1.52 | 1.52 | 1.42 | 1.49 |
| 12 | 2.43 | Rb 97% | 1.52 | 1.52 | 1.42 | 1.49 |
| 13 | 2.62 | Cu 75% | 1.81 | 1.81 | 1.01 | 1.54 |
| 14 | 2.85 | Rb 69% | 2.06 | 2.06 | 2.09 | 2.07 |
| 15 | 2.86 | Rb 69% | 1.97 | 1.97 | 2.02 | 1.99 |
| 16 | 3.14 | Rb 64% | 0.43 | 0.43 | 1.15 | 0.67 |
| 17 | 3.19 | Cu 56% | 1.16 | 1.16 | 0.81 | 1.04 |
| 18 | 3.19 | Cu 56% | 1.16 | 1.16 | 0.81 | 1.04 |
| 19 | 3.82 | Cu 97% | 2.02 | 2.02 | 0.53 | 1.53 |
| 20 | 3.82 | Cu 97% | 2.02 | 2.02 | 0.53 | 1.53 |
| 21 | 4.06 | Cu 87% | 2.13 | 2.13 | 0.95 | 1.73 |
| 22 | 4.09 | Rb 41% | 2.16 | 2.16 | 1.12 | 1.81 |
| 23 | 4.11 | O 79% | −0.37 | −0.37 | 0.22 | −0.17 |
| 24 | 4.11 | O 79% | −0.37 | −0.37 | 0.22 | −0.17 |
| 25 | 4.62 | Cu 89% | −0.11 | −0.11 | 0.08 | −0.05 |
| 26 | 4.62 | Cu 89% | −0.11 | −0.11 | 0.08 | −0.05 |
| 27 | 5.23 | Cu 59% | 0.67 | 0.67 | 0.38 | 0.57 |
| 28 | 5.23 | Cu 59% | 0.67 | 0.67 | 0.38 | 0.57 |
| 29 | 5.42 | Cu 76% | 0.11 | 0.11 | 0.39 | 0.20 |
| 30 | 5.53 | O 62% | 0.88 | 0.88 | 0.54 | 0.77 |
| 31 | 5.95 | O 77% | 1.06 | 1.06 | 0.58 | 0.90 |
| 32 | 5.96 | O 77% | 1.01 | 1.01 | 0.63 | 0.88 |
| 33 | 6.46 | O 63% | 0.34 | 0.34 | 0.14 | 0.27 |
| 34 | 6.67 | Cu 65% | 0.90 | 0.90 | 0.35 | 0.72 |
| 35 | 6.98 | O 80% | 0.01 | 0.01 | −0.07 | −0.01 |
| 36 | 6.98 | O 80% | 0.01 | 0.01 | −0.07 | −0.01 |
| 37 | 10.45 | O 74% | 0.67 | 0.67 | 0.30 | 0.55 |
| 38 | 10.45 | O 74% | 0.67 | 0.67 | 0.30 | 0.55 |
| 39 | 11.74 | O 57% | 0.70 | 0.70 | 0.22 | 0.54 |
| 40 | 11.74 | O 57% | 0.70 | 0.70 | 0.22 | 0.54 |
| 41 | 12.92 | O 89% | 2.26 | 2.26 | 0.09 | 1.54 |
| 42 | 14.41 | O 66% | 2.02 | 2.02 | 0.10 | 1.38 |
| 43 | 15.61 | O 58% | 0.61 | 0.61 | 0.18 | 0.47 |
| 44 | 15.62 | O 58% | 0.61 | 0.61 | 0.18 | 0.47 |
| 45 | 18.07 | O 78% | 1.31 | 1.31 | 0.20 | 0.94 |
| 46 | 19.59 | B 82% | −0.15 | −0.15 | −0.19 | −0.16 |
| 47 | 21.06 | O 88% | 0.69 | 0.69 | 0.10 | 0.49 |
| 48 | 21.07 | O 88% | 0.69 | 0.69 | 0.10 | 0.50 |
| 49 | 21.36 | B 83% | 0.09 | 0.09 | −0.16 | 0.01 |
| 50 | 21.37 | B 83% | 0.10 | 0.10 | −0.18 | 0.01 |
| 51 | 21.59 | O 81% | 0.71 | 0.71 | 0.11 | 0.51 |
| 52 | 21.59 | O 81% | 0.71 | 0.71 | 0.11 | 0.51 |
| 53 | 23.24 | O 86% | 0.76 | 0.76 | 0.16 | 0.56 |
| 54 | 23.24 | O 86% | 0.76 | 0.76 | 0.16 | 0.56 |
| 55 | 29.76 | O 99% | 0.05 | 0.05 | 0.18 | 0.09 |
| 56 | 29.81 | O 98% | 0.01 | 0.01 | 0.19 | 0.07 |
| 57 | 30.75 | O 97% | 0.23 | 0.23 | 0.15 | 0.20 |
| 58 | 37.84 | B 72% | 0.52 | 0.52 | 0.14 | 0.40 |
| 59 | 37.85 | B 72% | 0.53 | 0.53 | 0.15 | 0.40 |
| 60 | 38.90 | B 71% | 0.55 | 0.55 | 0.15 | 0.41 |
| 61 | 38.91 | B 71% | 0.55 | 0.55 | 0.15 | 0.41 |
| 62 | 40.43 | B 70% | 0.47 | 0.47 | 0.18 | 0.38 |
| 63 | 40.43 | B 70% | 0.47 | 0.47 | 0.18 | 0.38 |

Over the whole mesh, with the branches numbered by frequency at each wave vector:

| Branch | Range (THz) | Mean γ | Its standard deviation | Heat capacity at 300 K (k) | Mostly |
| --- | --- | --- | --- | --- | --- |
| 1 | 0.13 to 1.00 | −4.87 | 2.65 | 0.999 | Cu 55% |
| 2 | 0.17 to 1.28 | −2.41 | 1.30 | 0.998 | Cu 47% |
| 3 | 0.38 to 1.38 | −2.04 | 1.10 | 0.997 | Cu 48% |
| 4 | 1.04 to 1.53 | −1.99 | 0.61 | 0.996 | Cu 42% |
| 5 | 1.25 to 1.65 | −0.73 | 0.77 | 0.995 | Rb 42% |
| 6 | 1.29 to 1.75 | −0.61 | 1.06 | 0.994 | Rb 44% |
| 7 | 1.53 to 1.86 | −0.41 | 0.85 | 0.994 | Rb 47% |
| 8 | 1.68 to 2.00 | −0.44 | 0.81 | 0.993 | Cu 44% |
| 9 | 1.70 to 2.15 | −0.77 | 0.72 | 0.992 | Rb 52% |
| 10 | 1.88 to 2.41 | 0.26 | 0.74 | 0.990 | Rb 47% |
| 11 | 2.25 to 2.51 | 0.26 | 0.66 | 0.988 | Rb 61% |
| 12 | 2.28 to 2.62 | 0.55 | 0.58 | 0.987 | Rb 61% |
| 13 | 2.47 to 3.05 | 1.24 | 0.35 | 0.984 | Cu 44% |
| 14 | 2.70 to 3.11 | 1.39 | 0.28 | 0.982 | Rb 47% |
| 15 | 2.71 to 3.14 | 1.25 | 0.23 | 0.981 | Cu 44% |
| 16 | 2.98 to 3.23 | 1.24 | 0.17 | 0.980 | Cu 47% |
| 17 | 3.09 to 3.34 | 1.20 | 0.25 | 0.978 | Cu 54% |
| 18 | 3.11 to 3.68 | 1.17 | 0.23 | 0.977 | Cu 45% |
| 19 | 3.57 to 3.93 | 1.44 | 0.11 | 0.971 | Cu 81% |
| 20 | 3.62 to 3.98 | 1.32 | 0.23 | 0.970 | Cu 80% |
| 21 | 3.82 to 4.06 | 1.14 | 0.24 | 0.968 | Cu 84% |
| 22 | 3.91 to 4.38 | 0.72 | 0.31 | 0.965 | Cu 58% |
| 23 | 4.05 to 4.60 | 0.59 | 0.35 | 0.963 | O 42% |
| 24 | 4.07 to 4.60 | 0.67 | 0.30 | 0.962 | Cu 46% |
| 25 | 4.09 to 4.65 | 0.43 | 0.20 | 0.960 | O 46% |
| 26 | 4.15 to 4.65 | 0.45 | 0.22 | 0.959 | Cu 47% |
| 27 | 4.24 to 5.12 | 0.30 | 0.09 | 0.956 | Cu 62% |
| 28 | 5.04 to 5.84 | 0.49 | 0.07 | 0.939 | Cu 64% |
| 29 | 5.33 to 6.01 | 0.69 | 0.22 | 0.932 | O 50% |
| 30 | 5.54 to 6.17 | 0.70 | 0.20 | 0.929 | O 56% |
| 31 | 5.91 to 6.68 | 0.78 | 0.09 | 0.923 | O 61% |
| 32 | 5.96 to 6.70 | 0.75 | 0.12 | 0.921 | O 64% |
| 33 | 6.20 to 6.70 | 0.74 | 0.08 | 0.916 | O 56% |
| 34 | 6.56 to 7.20 | 0.39 | 0.10 | 0.904 | O 72% |
| 35 | 6.84 to 7.24 | 0.10 | 0.11 | 0.900 | O 80% |
| 36 | 6.89 to 7.32 | 0.09 | 0.07 | 0.899 | O 82% |
| 37 | 10.34 to 11.08 | 0.53 | 0.01 | 0.785 | O 71% |
| 38 | 10.41 to 11.36 | 0.55 | 0.03 | 0.775 | O 68% |
| 39 | 11.20 to 11.72 | 0.54 | 0.03 | 0.764 | O 62% |
| 40 | 11.49 to 12.15 | 0.55 | 0.02 | 0.752 | O 57% |
| 41 | 12.93 to 13.42 | 1.37 | 0.07 | 0.699 | O 82% |
| 42 | 13.32 to 14.36 | 1.32 | 0.05 | 0.680 | O 73% |
| 43 | 15.44 to 15.76 | 0.51 | 0.03 | 0.612 | O 58% |
| 44 | 15.58 to 16.05 | 0.60 | 0.04 | 0.600 | O 54% |
| 45 | 17.42 to 18.05 | 0.89 | 0.02 | 0.535 | O 83% |
| 46 | 19.59 to 20.27 | −0.13 | 0.02 | 0.455 | B 82% |
| 47 | 20.97 to 21.35 | 0.48 | 0.01 | 0.417 | O 86% |
| 48 | 20.99 to 21.48 | 0.43 | 0.16 | 0.411 | O 74% |
| 49 | 21.37 to 21.53 | 0.33 | 0.22 | 0.406 | O 58% |
| 50 | 21.38 to 21.58 | 0.40 | 0.19 | 0.405 | O 66% |
| 51 | 21.53 to 21.87 | 0.21 | 0.21 | 0.400 | B 55% |
| 52 | 21.58 to 21.91 | 0.21 | 0.22 | 0.398 | B 56% |
| 53 | 22.97 to 23.24 | 0.56 | 0.00 | 0.357 | O 88% |
| 54 | 23.05 to 23.31 | 0.57 | 0.01 | 0.354 | O 87% |
| 55 | 29.69 to 29.84 | 0.08 | 0.01 | 0.197 | O 98% |
| 56 | 29.71 to 29.88 | 0.08 | 0.00 | 0.197 | O 98% |
| 57 | 30.57 to 30.75 | 0.21 | 0.00 | 0.181 | O 98% |
| 58 | 37.58 to 38.00 | 0.39 | 0.01 | 0.087 | B 72% |
| 59 | 37.60 to 38.53 | 0.40 | 0.01 | 0.084 | B 71% |
| 60 | 37.83 to 38.88 | 0.42 | 0.01 | 0.083 | B 71% |
| 61 | 38.04 to 40.57 | 0.37 | 0.03 | 0.075 | B 70% |
| 62 | 39.41 to 40.72 | 0.41 | 0.02 | 0.069 | B 70% |
| 63 | 39.48 to 41.01 | 0.40 | 0.02 | 0.068 | B 70% |

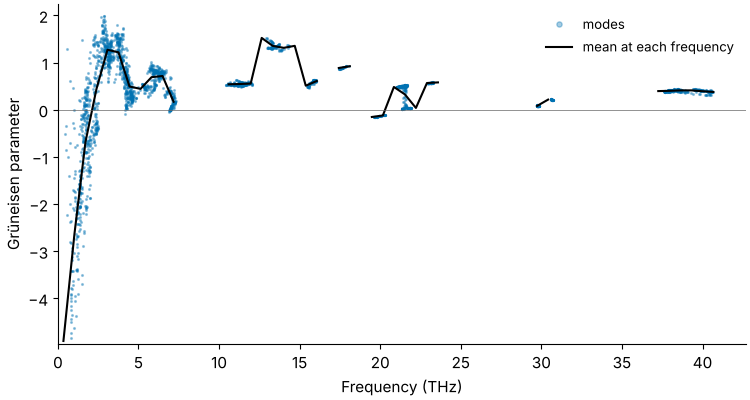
The volume Grüneisen parameters of 2,500 modes of S6 picked at random from the mesh, of which 19 lie outside the plot. A positive one softens as the crystal swells. Modes with a negative one hold 20.6% of the heat capacity at 300 K.

#### Expansion to first order

Warming at a fixed cell builds up a thermal pressure, positive in compression, whose slope with temperature is Σ c·γᵢ/V over the modes, where c is a mode's heat capacity. Letting the cell yield turns that into α = S·Σ c·γ/V. At 300 K, Cv = 2.1706 k per atom and V = 17.135 Å³ per atom, so Cv/V = 1.7490 MPa/K.

| Direction | γ, weighted by heat capacity | Thermal pressure's slope (MPa/K) | α (10⁻⁶/K) |
| --- | --- | --- | --- |
| xx | 0.213 | 0.372 | −1.26 |
| yy | 0.213 | 0.372 | −1.26 |
| zz | 0.330 | 0.578 | 29.84 |
| yz | 0.000 | 0.000 | 0.00 |
| xz | 0.000 | 0.000 | −0.03 |
| xy | 0.000 | 0.000 | 0.00 |

The first three add up to a volume coefficient of 27.3×10⁻⁶/K, and the shears are engineering strains. The tensor's principal values are −1.3, −1.3, 29.8×10⁻⁶/K. Zero-point motion alone swells the static cell by 0.68% in volume. The heat capacity at constant pressure adds T·V·α·C·α, which is 0.0061 k per atom at 300 K.

| T (K) | γ = αBV/Cv | α along a (10⁻⁶/K) | along b | along c | α volume | Volume over the static one (%) | Cp (J/(K mol of atoms)) |
| --- | --- | --- | --- | --- | --- | --- | --- |
| 30 | −0.205 | −3.80 | −3.80 | 4.35 | −3.26 | 0.675 | 3.416 |
| 40 | 0.031 | −4.22 | −4.22 | 9.16 | 0.72 | 0.673 | 5.020 |
| 50 | 0.158 | −4.34 | −4.34 | 13.40 | 4.73 | 0.676 | 6.457 |
| 75 | 0.288 | −4.21 | −4.21 | 20.79 | 12.37 | 0.698 | 9.226 |
| 100 | 0.330 | −3.91 | −3.91 | 24.87 | 17.05 | 0.736 | 11.116 |
| 125 | 0.344 | −3.55 | −3.55 | 27.12 | 20.02 | 0.782 | 12.511 |
| 150 | 0.348 | −3.16 | −3.16 | 28.36 | 22.04 | 0.835 | 13.634 |
| 200 | 0.343 | −2.41 | −2.41 | 29.43 | 24.61 | 0.952 | 15.441 |
| 250 | 0.334 | −1.78 | −1.78 | 29.75 | 26.20 | 1.079 | 16.894 |
| 300 | 0.325 | −1.26 | −1.26 | 29.84 | 27.31 | 1.213 | 18.098 |
| 350 | 0.318 | −0.85 | −0.85 | 29.85 | 28.14 | 1.352 | 19.103 |
| 400 | 0.311 | −0.52 | −0.52 | 29.83 | 28.79 | 1.494 | 19.942 |
| 450 | 0.306 | −0.25 | −0.25 | 29.82 | 29.31 | 1.640 | 20.644 |
| 500 | 0.302 | −0.03 | −0.03 | 29.80 | 29.73 | 1.787 | 21.231 |
| 600 | 0.296 | 0.30 | 0.30 | 29.77 | 30.37 | 2.088 | 22.139 |
| 700 | 0.292 | 0.53 | 0.53 | 29.75 | 30.81 | 2.394 | 22.791 |
| 800 | 0.290 | 0.70 | 0.70 | 29.74 | 31.13 | 2.704 | 23.271 |
| 900 | 0.288 | 0.82 | 0.82 | 29.73 | 31.36 | 3.016 | 23.632 |
| 1000 | 0.286 | 0.91 | 0.91 | 29.72 | 31.54 | 3.331 | 23.911 |

Under 30 K the mesh is too coarse for the few modes that count.

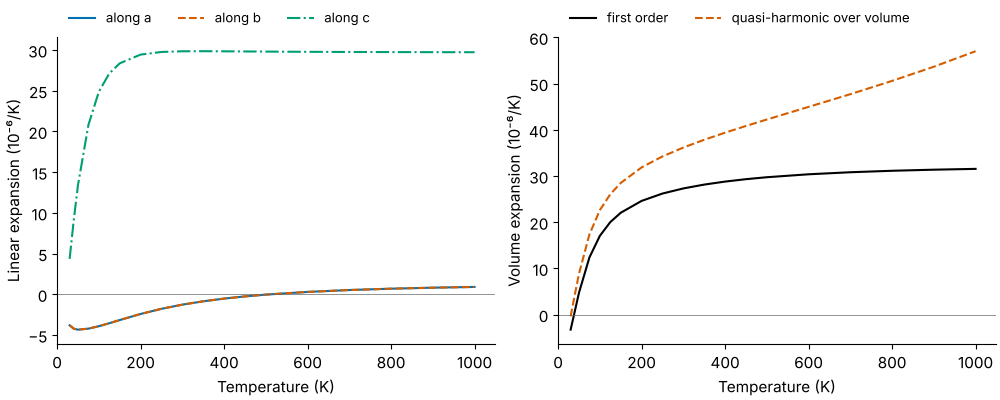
The coefficients of thermal expansion of S6, along the conventional cell's axes to first order (left) and of its volume (right). The quasi-harmonic curve ends where its least free energy leaves the volumes in the fit, or at 1,000 K.

#### The quasi-harmonic approximation over volume

At each of these volumes the cell's shape and the atoms were relaxed in the static potential, and the phonons were calculated again. Energies are in meV per atom, the static one being measured from the static minimum.

| Change (%) | Volume (Å³/atom) | Static energy | Static pressure (GPa) | Lowest mode (THz) | Mean (THz) | Phonons' free energy at 0 K | 300 K | 600 K | 900 K | In the fit |
| --- | --- | --- | --- | --- | --- | --- | --- | --- | --- | --- |
| −3.5 | 16.536 | 1.41 | 0.769 | 0.13 | 12.345 | 76.58 | 32.67 | −72.00 | −211.75 | yes |
| −2.0 | 16.793 | 0.45 | 0.429 | 0.15 | 12.309 | 76.36 | 32.27 | −72.68 | −212.75 | yes |
| −1.0 | 16.964 | 0.11 | 0.211 | 0.11 | 12.283 | 76.20 | 31.94 | −73.28 | −213.62 | yes |
| 0.0 | 17.135 | 0.00 | 0.000 | 0.13 | 12.258 | 76.04 | 31.65 | −73.78 | −214.34 | yes |
| 1.0 | 17.307 | 0.11 | −0.206 | 0.14 | 12.233 | 75.89 | 31.37 | −74.26 | −215.04 | yes |
| 2.0 | 17.478 | 0.44 | −0.405 | 0.14 | 12.207 | 75.73 | 31.06 | −74.81 | −215.84 | yes |
| 3.5 | 17.735 | 1.32 | −0.693 | 0.15 | 12.168 | 75.49 | 30.58 | −75.65 | −217.05 | yes |
| 5.0 | 17.992 | 2.66 | −0.969 | 0.15 | 12.127 | 75.23 | 30.05 | −76.58 | −218.41 | yes |
| 7.0 | 18.335 | 5.10 | −1.317 | 0.15 | 12.074 | 74.90 | 29.36 | −77.80 | −220.19 | yes |
| 9.5 | 18.763 | 9.17 | −1.717 | 0.15 | 12.004 | 74.47 | 28.35 | −79.63 | −222.86 | yes |

The static energy is fitted by a third-order Birch–Murnaghan curve, which gives the calculated pressures within 0.01 GPa, and the phonons' free energy by a parabola, which misses it at 300 K by at most 0.033 meV per atom. Their sum F is least at the equilibrium volume. There B = V·∂²F/∂V², α = (∂s/∂V)/B with s the entropy, and Cp = Cv + T·V·B·α².

| T (K) | Volume (Å³/atom) | B (GPa) | α volume (10⁻⁶/K) | The same to first order | Cp (J/(K mol of atoms)) |
| --- | --- | --- | --- | --- | --- |
| 0 | 17.2578 | 20.4 | 0.0 | 0.0 | 0.000 |
| 50 | 17.2584 | 20.3 | 8.8 | 4.7 | 6.484 |
| 75 | 17.2645 | 20.2 | 17.4 | 12.4 | 9.255 |
| 100 | 17.2729 | 20.1 | 22.6 | 17.0 | 11.142 |
| 125 | 17.2835 | 20.0 | 26.1 | 20.0 | 12.537 |
| 150 | 17.2952 | 19.9 | 28.5 | 22.0 | 13.660 |
| 200 | 17.3219 | 19.7 | 31.9 | 24.6 | 15.472 |
| 250 | 17.3503 | 19.5 | 34.2 | 26.2 | 16.932 |
| 300 | 17.3809 | 19.3 | 36.2 | 27.3 | 18.145 |
| 350 | 17.4132 | 19.1 | 37.8 | 28.1 | 19.160 |
| 400 | 17.4466 | 18.8 | 39.4 | 28.8 | 20.011 |
| 450 | 17.4817 | 18.6 | 40.8 | 29.3 | 20.725 |
| 500 | 17.5179 | 18.3 | 42.2 | 29.7 | 21.326 |
| 600 | 17.5948 | 17.8 | 45.0 | 30.4 | 22.268 |
| 700 | 17.6761 | 17.3 | 47.7 | 30.8 | 22.960 |
| 800 | 17.7635 | 16.8 | 50.6 | 31.1 | 23.489 |
| 900 | 17.8559 | 16.2 | 53.6 | 31.4 | 23.910 |
| 1000 | 17.9551 | 15.6 | 57.0 | 31.5 | 24.263 |

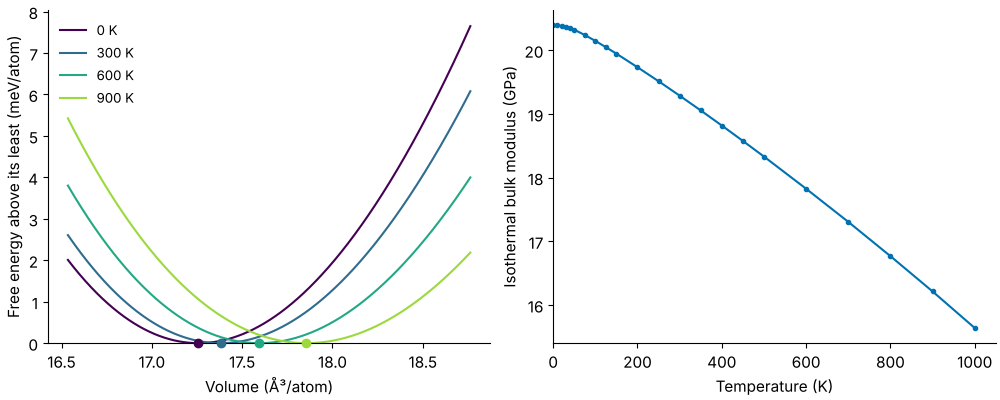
The fitted quasi-harmonic free energy of S6 against volume, each curve measured from its own lowest value, with a dot on each minimum that lies inside the range (left). The bulk modulus is the curvature at the minimum (right).

#### Error bars

The first-order calculation was repeated with a supercell of 987 atoms, a mesh of 12×6×6 and strains of ±1.0%. Its lowest mode is 0.17 THz. At 300 K the two runs give the following.

| Run | α along a (10⁻⁶/K) | along b | along c | α volume | γ = αBV/Cv | Static B (GPa) | Cp (J/(K mol of atoms)) | Entropy (J/(K mol of atoms)) |
| --- | --- | --- | --- | --- | --- | --- | --- | --- |
| Main | −1.26 | −1.26 | 29.84 | 27.31 | 0.33 | 20.83 | 18.10 | 26.35 |
| Repeated | −2.02 | −2.02 | 33.61 | 29.57 | 0.35 | 20.83 | 18.11 | 26.35 |

The fit over volume was repeated without an outer volume.

| Fit | B (GPa) | α volume (10⁻⁶/K) |
| --- | --- | --- |
| All volumes | 19.29 | 36.16 |
| Without the smallest | 19.22 | 35.81 |
| Without the largest | 19.51 | 35.54 |

| Value | Source | Arithmetic | Change |
| --- | --- | --- | --- |
| Volume expansion, first order (10⁻⁶/K) | supercell, mesh and strain | 29.57 − 27.31 | 2.26 |
| Volume expansion, first order (10⁻⁶/K) | the two theories | 36.16 − 27.31 | 8.85 |
| Volume expansion, quasi-harmonic over volume (10⁻⁶/K) | the two theories | 27.31 − 36.16 | −8.85 |
| Volume expansion, quasi-harmonic over volume (10⁻⁶/K) | the fit's range | 35.54 − 36.16 | −0.62 |
| Grüneisen parameter, αBV/Cv | supercell, mesh and strain | 0.35 − 0.33 | 0.02 |
| Grüneisen parameter, αBV/Cv | the two theories | 8.85 × 0.0119, which is BV/Cv in 10⁶ K | 0.11 |
| Cp (J/(K mol of atoms)) | supercell, mesh and strain | 18.11 − 18.10 | 0.01 |
| Cp (J/(K mol of atoms)) | the expansion's bar | 2 × 9.13/32.37 × 0.05, which is Cp − Cv; 32.37 is the sum of the principal expansions without their signs | 0.03 |
| Vibrational entropy (J/(K mol of atoms)) | supercell, mesh and strain | 26.35 − 26.35 | 0.00 |
| Static bulk modulus (GPa) | supercell, mesh and strain | 20.83 − 20.83 | 0.00 |
| Bulk modulus, quasi-harmonic over volume (GPa) | the fit's range | 19.51 − 19.29 | 0.22 |

A value's bar is the root of the sum of the squares of its changes, and at least one in the last place that is printed.

### The polymorph's values

| At 300 K | Value | Error bar | The bar covers |
| --- | --- | --- | --- |
| Volume expansion, first order (10⁻⁶/K) | 27.3 | ±9.1 | supercell, mesh and strain; the two theories |
| Volume expansion, quasi-harmonic over volume (10⁻⁶/K) | 36.2 | ±8.9 | the two theories; the fit's range |
| Grüneisen parameter, αBV/Cv | 0.33 | ±0.11 | supercell, mesh and strain; the two theories |
| Cp (J/(K mol of atoms)) | 18.10 | ±0.03 | supercell, mesh and strain; the expansion's bar |
| Vibrational entropy (J/(K mol of atoms)) | 26.35 | ±0.01 | supercell, mesh and strain |
| Static bulk modulus (GPa) | 20.8 | ±0.1 | supercell, mesh and strain |
| Bulk modulus, quasi-harmonic over volume (GPa) | 19.3 | ±0.2 | the fit's range |
| Cp (J/(g K)) | 0.467 | ±0.001 | supercell, mesh and strain; the expansion's bar |
| Debye temperature of the hot limit, from the mean square frequency (K) | 1056 | not calculated | nothing |

The linear expansion of S6 at 300 K, to first order and in 10⁻⁶/K, is:

| Run | Along a | Along b | Along c | Least principal value | Middle | Greatest |
| --- | --- | --- | --- | --- | --- | --- |
| Main | −1.3 | −1.3 | 29.8 | −1.3 | −1.3 | 29.8 |
| Repeated with other settings | −2.0 | −2.0 | 33.6 | −2.0 | −2.0 | 33.6 |

As a test, six supercells were drawn from the harmonic phonons' own distribution of displacements, with zero-point motion. This is the rms force that the harmonic constants miss in them, as a share of the whole, at the first of 100, 300 and 600 K where it passes 40%. The test's supercell is smaller than the phonons', and has harmonic constants of its own. A large share need not shift an element's mean frequency much.

| T (K) | All atoms of S6 | B | O | Cu | Rb |
| --- | --- | --- | --- | --- | --- |
| 600 | 42% | 32% | 49% | 34% | 47% |

No bar covers anharmonicity beyond the quasi-harmonic level or the functional's error. With the force constants interpolated between the supercell's own wave vectors, S6 has imaginary modes down to 0.22i THz, which are left out of any sum that meets them. At q = (0, 0, 1/8) in the conventional cell's reciprocal axes, interpolation gives 0.13i THz, and a supercell that holds that wave vector gives 0.35 THz. So that mode is an artefact of the interpolation. In S6 42% of the rms force at 600 K isn't harmonic, so its values at that temperature and above are rough. No separate long-range electric term is added to the phonons, so the splitting of longitudinal from transverse optical modes is missing at Γ and rough near it. Values above room temperature assume that the phase survives.

## Inelastic neutron scattering of polymorph S6

The phonons here are calculated in the learned interatomic potential that was used for the structure search.

A neutron that creates a phonon loses that phonon's energy, so the scattering at each momentum transfer Q maps the spectrum. For one mode of angular frequency ω and eigenvector e, the strength is |Σ b·exp(−Q·U·Q/2)·(Q·e)/√m|²·(n + 1)·ħ/(2ω). Σ runs over the primitive cell's N atoms, b is the natural element's coherent scattering length in pymatgen's table, U the atom's mean square displacement, m its mass and n the mode's occupation. The dynamical matrix is taken at Q with the atoms' positions in its phases, so e already holds the phase factor through which the atoms interfere. S(Q, E) is the sum of the strengths in an energy bin, averaged over the directions of Q, and divided by N and by the bin's width. Modes under 0.1 THz are left out.

### Polymorph S6

The phonons are the learned potential's, from a supercell of 1911 atoms. In each of 40 shells of Q, 0.25 1/Å thick, 100 vectors were drawn at random. The table gives S(Q, E) in thousandths of fm² per meV and atom, averaged over ranges of Q in 1/Å. Empty rows are skipped. Below the optical modes the scattering comes from few of the vectors, and is the least sure. Warming fills the low modes, but its thermal factor also weakens every one-phonon line, so the warm spectrum can lie under the cold one at high energies.

| Energy (meV) | 20 K, Q 0 to 2 | 20 K, Q 2 to 4 | 20 K, Q 4 to 6 | 20 K, Q 6 to 8 | 20 K, Q 8 to 10 | 300 K, Q 2 to 10 |
| --- | --- | --- | --- | --- | --- | --- |
| 0.0 to 2.6 | 7.8 | 54.3 | 131.0 | 124.8 | 230.7 | 537.1 |
| 2.6 to 5.2 | 18.2 | 81.8 | 216.8 | 394.4 | 541.6 | 627.6 |
| 5.2 to 7.8 | 12.3 | 97.3 | 263.4 | 443.7 | 629.8 | 556.3 |
| 7.8 to 10.4 | 6.7 | 45.9 | 128.5 | 214.5 | 315.6 | 191.4 |
| 10.4 to 13.0 | 5.0 | 31.0 | 97.1 | 159.8 | 227.1 | 123.9 |
| 13.0 to 15.6 | 4.8 | 25.5 | 68.1 | 122.9 | 181.5 | 87.1 |
| 15.6 to 18.2 | 7.9 | 43.6 | 109.1 | 194.7 | 283.7 | 119.9 |
| 18.2 to 20.8 | 2.7 | 20.1 | 49.6 | 85.9 | 121.6 | 48.8 |
| 20.8 to 23.3 | 0.6 | 5.8 | 21.6 | 35.6 | 54.4 | 22.7 |
| 23.3 to 25.9 | 3.5 | 26.8 | 63.8 | 113.0 | 155.6 | 55.8 |
| 25.9 to 28.5 | 2.1 | 14.7 | 34.8 | 65.2 | 90.1 | 28.4 |
| 28.5 to 31.1 | 2.1 | 19.6 | 42.5 | 77.7 | 101.2 | 25.4 |
| 41.5 to 44.1 | 0.3 | 1.2 | 4.9 | 7.4 | 12.8 | 3.9 |
| 44.1 to 46.7 | 1.4 | 6.0 | 24.6 | 33.4 | 54.9 | 17.5 |
| 46.7 to 49.3 | 1.3 | 5.9 | 21.6 | 34.7 | 53.4 | 16.7 |
| 49.3 to 51.9 | 0.1 | 0.4 | 2.1 | 2.9 | 4.5 | 1.4 |
| 51.9 to 54.5 | 0.1 | 1.5 | 4.1 | 6.2 | 10.4 | 2.8 |
| 54.5 to 57.1 | 0.6 | 5.2 | 14.3 | 22.1 | 35.2 | 9.8 |
| 57.1 to 59.7 | 0.1 | 0.9 | 2.2 | 3.8 | 5.6 | 1.6 |
| 62.3 to 64.8 | 0.7 | 2.4 | 10.9 | 13.3 | 24.5 | 5.9 |
| 64.8 to 67.4 | 0.6 | 2.4 | 8.8 | 11.7 | 20.4 | 5.0 |
| 70.0 to 72.6 | 0.1 | 1.1 | 3.1 | 4.2 | 7.5 | 1.7 |
| 72.6 to 75.2 | 0.1 | 2.0 | 5.0 | 7.8 | 11.8 | 2.9 |
| 80.4 to 83.0 | 0.1 | 1.8 | 5.7 | 9.3 | 12.7 | 1.8 |
| 83.0 to 85.6 | 0.1 | 1.3 | 2.8 | 4.9 | 6.8 | 1.0 |
| 85.6 to 88.2 | 0.5 | 2.6 | 11.4 | 16.3 | 24.1 | 6.7 |
| 88.2 to 90.8 | 1.6 | 11.1 | 36.3 | 57.9 | 86.7 | 23.9 |
| 93.4 to 96.0 | 0.8 | 3.2 | 10.8 | 16.5 | 24.1 | 5.7 |
| 96.0 to 98.6 | 0.1 | 0.8 | 2.7 | 4.2 | 6.8 | 1.5 |
| 121.9 to 124.5 | 1.1 | 3.2 | 10.6 | 18.6 | 23.9 | 7.1 |
| 124.5 to 127.1 | 0.5 | 1.5 | 4.9 | 8.8 | 10.9 | 2.7 |
| 127.1 to 129.7 | 0.0 | 0.0 | 0.1 | 0.1 | 0.2 | 0.0 |
| 153.0 to 155.6 | 0.0 | 0.2 | 0.2 | 0.9 | 1.2 | 0.4 |
| 155.6 to 158.2 | 0.4 | 6.3 | 7.2 | 19.7 | 25.5 | 8.4 |
| 158.2 to 160.8 | 0.3 | 3.4 | 4.2 | 10.2 | 14.1 | 4.5 |
| 160.8 to 163.4 | 0.1 | 1.0 | 1.3 | 3.0 | 4.0 | 1.2 |
| 163.4 to 166.0 | 0.3 | 3.5 | 3.7 | 11.1 | 14.3 | 3.9 |
| 166.0 to 168.6 | 0.2 | 2.2 | 2.9 | 6.4 | 9.5 | 2.6 |
| 168.6 to 171.2 | 0.0 | 0.0 | 0.1 | 0.4 | 0.3 | 0.1 |

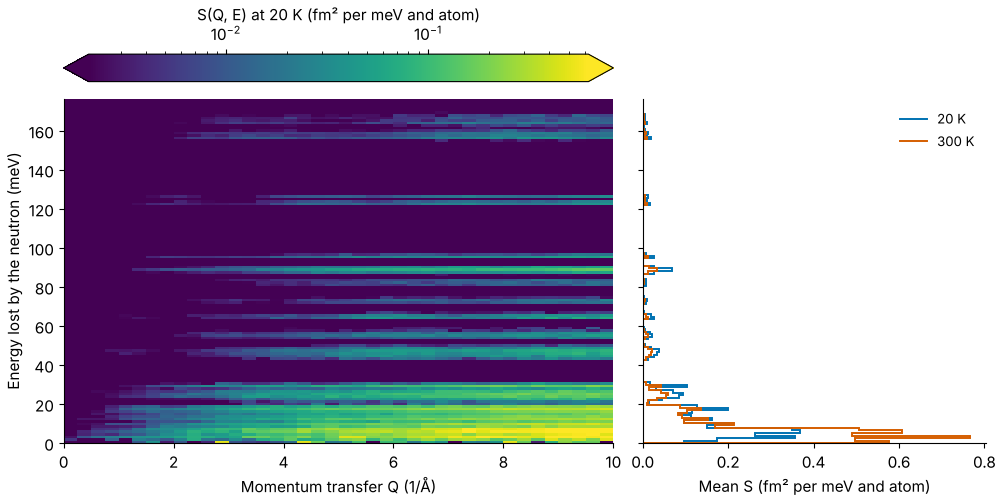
The coherent one-phonon scattering by a powder of S6 at 20 K (left, on a logarithmic scale), and its mean over Q from 2 to 10 1/Å at two temperatures (right). The speckle comes from sampling 100 vectors in each shell of Q.

These are the peaks of the mean spectrum at 20 K. A peak is a bin, 1.30 meV wide, that stands over three combined standard errors above the dip between it and any higher one. The search starts after the first bin that lies wholly above 0.1 THz, and at most the ten highest are listed.

| Energy (meV) | THz | S (fm² per meV and atom) | Standard error of S over ten batches of directions |
| --- | --- | --- | --- |
| 3.2 | 0.78 | 0.3556 | ±0.0114 |
| 5.8 | 1.41 | 0.3672 | ±0.0076 |
| 9.7 | 2.35 | 0.2017 | ±0.0038 |
| 12.3 | 2.98 | 0.1616 | ±0.0041 |
| 17.5 | 4.23 | 0.1997 | ±0.0040 |
| 25.3 | 6.12 | 0.0952 | ±0.0024 |
| 29.2 | 7.06 | 0.1030 | ±0.0031 |
| 47.3 | 11.45 | 0.0378 | ±0.0007 |
| 88.8 | 21.48 | 0.0688 | ±0.0010 |
| 95.3 | 23.05 | 0.0273 | ±0.0008 |

### Limits

As a test, six supercells were drawn from the harmonic phonons' own distribution of displacements, with zero-point motion. This is the rms force that the harmonic constants miss in them, as a share of the whole, at the first of 100, 300 and 600 K where it passes 40%. The test's supercell is smaller than the phonons', and has harmonic constants of its own. A large share need not shift an element's mean frequency much.

| T (K) | All atoms of S6 | B | O | Cu | Rb |
| --- | --- | --- | --- | --- | --- |
| 600 | 42% | 32% | 49% | 34% | 47% |

The bars cover the sampling alone. Incoherent scattering, absorption, scattering by several phonons and the modes' widths are left out, as is which Q and E an instrument can reach. With the force constants interpolated between the supercell's own wave vectors, S6 has imaginary modes down to 0.22i THz, which are left out of any sum that meets them. At q = (0, 0, 1/8) in the conventional cell's reciprocal axes, interpolation gives 0.13i THz, and a supercell that holds that wave vector gives 0.35 THz. So that mode is an artefact of the interpolation. In S6 42% of the rms force at 600 K isn't harmonic, so its values at that temperature and above are rough. No separate long-range electric term is added to the phonons, so the splitting of longitudinal from transverse optical modes is missing at Γ and rough near it. Neutrons are strongly absorbed by natural B, and that absorption is left out.

## Powder patterns and thermal motion of polymorph S6

DFT here is VASP in r²SCAN+rVV10.

The phonons here are calculated in the learned interatomic potential that was used for the structure search.

A powder pattern is how a laboratory would recognise the phase. The lines' places follow from the cell by Bragg's law, λ = 2d sin θ, and their strengths from the structure factor F = Σ f·exp(−2π² g·U·g)·exp(2πi g·r), summed over the atoms. Here g is the reciprocal vector of length 1/d, r an atom's place, U its tensor of mean square displacements, and f its scattering strength. For X-rays f starts at the atomic number and falls with sin θ/λ, and for neutrons it's a fixed length, which doesn't grow with the atomic number. Both come from standard tables for neutral, natural atoms. The wavelength is set to λ = 1.5406 Å (copper Kα₁) throughout.

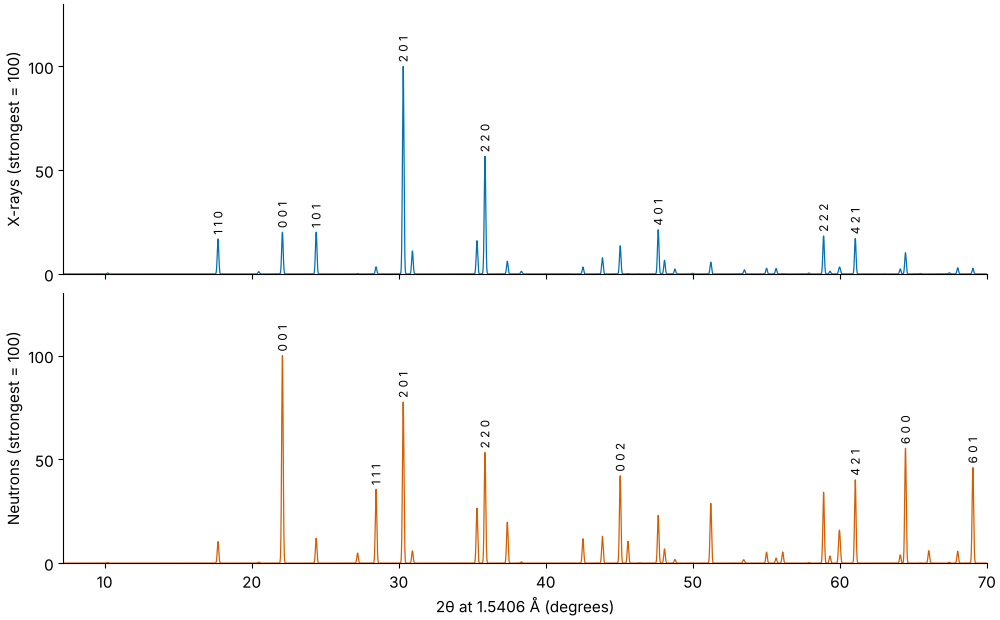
The calculated powder pattern of S6, for X-rays (top) and neutrons (bottom). Lines are given a full width of 0.12°, and some strong peaks are labelled, in the conventional cell of S6, by the reflection that adds the most at their top.

### Polymorph S6

DFT's static cell, in P-62m, has a = 9.989, b = 9.989 and c = 3.985 Å, with α = 90.0°, β = 90.0° and γ = 120.0°. The thermal strain comes from the learned potential's phonons in twelve strained cells. To first order it is the elastic compliance times Σ E·γ/V, where E is a mode's energy with its zero-point part, γ its Grüneisen tensor and V the volume. At 300 K that gives 0.17%, 0.17% and 0.88% along a, b and c. The cell then has a = 10.005, b = 10.005 and c = 4.020 Å, with α = 90.0°, β = 90.0° and γ = 120.0°, which is 1.2% larger in volume. The fractional coordinates are left as DFT's.

#### Thermal motion

An atom of mass m has U = Σ E·e·e*/(m·ω²), averaged over the mesh's wave vectors and summed over the branches, where E is a mode's energy with its zero-point part and e the atom's part of its eigenvector. These come from the learned potential's harmonic phonons, on a mesh of 16×8×8. A finite mesh misses a little of the longest waves' motion. At 300 K the distinct sites have the following, in Å², with B = 8π²U for the mean.

| Element and Wyckoff letter | x | y | z | Least U | Middle | Greatest | Mean U | B |
| --- | --- | --- | --- | --- | --- | --- | --- | --- |
| B a | 0.0000 | 0.0000 | 0.0000 | 0.0115 | 0.0115 | 0.0588 | 0.0273 | 2.15 |
| B c | 0.6666 | 0.3333 | 0.9980 | 0.0111 | 0.0111 | 0.0208 | 0.0143 | 1.13 |
| O j | 0.5258 | 0.3270 | 0.9981 | 0.0108 | 0.0162 | 0.0404 | 0.0225 | 1.77 |
| O f | 0.1368 | 0.0000 | 0.0001 | 0.0113 | 0.0138 | 0.0883 | 0.0378 | 2.99 |
| Cu j | 0.3307 | 0.1698 | 0.9991 | 0.0111 | 0.0156 | 0.0436 | 0.0234 | 1.85 |
| Rb g | 0.0000 | 0.4797 | 0.4980 | 0.0225 | 0.0234 | 0.0293 | 0.0251 | 1.98 |

| T (K) | Mean U of B | Mean U of O | Mean U of Cu | Mean U of Rb |
| --- | --- | --- | --- | --- |
| 0 | 0.0034 | 0.0047 | 0.0028 | 0.0029 |
| 100 | 0.0076 | 0.0106 | 0.0083 | 0.0088 |
| 200 | 0.0130 | 0.0189 | 0.0158 | 0.0168 |
| 300 | 0.0186 | 0.0276 | 0.0234 | 0.0251 |
| 400 | 0.0244 | 0.0363 | 0.0311 | 0.0333 |
| 600 | 0.0359 | 0.0540 | 0.0465 | 0.0499 |
| 900 | 0.0534 | 0.0807 | 0.0697 | 0.0748 |

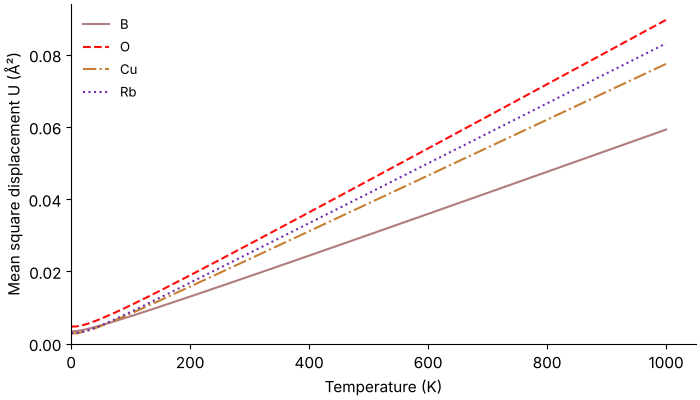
The harmonic mean square displacement along one direction in S6, averaged over directions and over each element's atoms. What remains at 0 K is zero-point motion.

#### The strongest X-ray line, worked through

For 2 0 1, d = 2.9467 Å, so 2θ = 30.31° and sin θ/λ = 0.1697 per Å. Each element's sum is over its atoms in the calculated cell of 21, and holds their phases and thermal factors.

| Element | f (electrons) | Sum, real part | Imaginary part |
| --- | --- | --- | --- |
| B | 3.05 | 0.044 | −0.013 |
| O | 6.14 | 0.162 | −0.013 |
| Cu | 24.64 | 2.801 | −0.060 |
| Rb | 30.77 | 2.775 | −0.077 |

Adding f times each sum gives |F| = 155.6 electrons. The line's strength is |F|² times the number of equivalent reflections, 12, times the Lorentz and polarisation factor (1 + cos²2θ)/(sin²θ·cos θ) = 26.5. Neutrons have the same form without the factor 1 + cos²2θ.

#### Lines

From 2θ = 3.1° to 70°, 35 distinct reflections reach 1% of the strongest for X-rays or for neutrons. Reflections that overlap are listed apart.

| h k l | d (Å) | 2θ (°) | Equivalents | X-ray F (electrons) | X-ray strength (strongest = 100) | Neutron F (fm) | Neutron strength (strongest = 100) |
| --- | --- | --- | --- | --- | --- | --- | --- |
| 1 1 0 | 5.0030 | 17.71 | 6 | 51.5 | 16.9 | 13.1 | 10.4 |
| 2 0 0 | 4.3326 | 20.48 | 6 | 15.4 | 1.1 | 3.3 | 0.5 |
| 0 0 1 | 4.0202 | 22.09 | 2 | 122.3 | 20.1 | 87.3 | 100.0 |
| 1 0 1 | 3.6466 | 24.39 | 12 | 55.4 | 20.1 | 13.6 | 12.0 |
| 2 1 0 | 3.2752 | 27.21 | 12 | 6.2 | 0.2 | 9.6 | 4.8 |
| 1 1 1 | 3.1335 | 28.46 | 12 | 26.8 | 3.4 | 27.1 | 35.6 |
| 2 0 1 | 2.9467 | 30.31 | 12 | 155.6 | 100.0 | 42.5 | 77.7 |
| 3 0 0 | 2.8884 | 30.93 | 6 | 74.8 | 11.1 | 16.9 | 5.9 |
| 2 1 1 | 2.5390 | 35.32 | 24 | 52.0 | 16.0 | 20.2 | 26.5 |
| 2 2 0 | 2.5015 | 35.87 | 6 | 198.7 | 56.6 | 58.2 | 53.3 |
| 3 1 0 | 2.4033 | 37.39 | 12 | 48.5 | 6.1 | 26.0 | 19.7 |
| 3 0 1 | 2.3455 | 38.34 | 12 | 22.9 | 1.3 | 4.9 | 0.7 |
| 2 2 1 | 2.1237 | 42.53 | 12 | 41.3 | 3.4 | 22.5 | 11.8 |
| 3 1 1 | 2.0627 | 43.86 | 24 | 46.1 | 7.8 | 17.2 | 12.9 |
| 0 0 2 | 2.0101 | 45.07 | 2 | 217.3 | 13.6 | 109.8 | 42.1 |
| 3 2 0 | 1.9880 | 45.60 | 12 | 10.8 | 0.2 | 22.6 | 10.5 |
| 4 0 1 | 1.9069 | 47.65 | 12 | 118.3 | 21.3 | 34.8 | 23.0 |
| 4 1 0 | 1.8909 | 48.08 | 12 | 66.3 | 6.5 | 19.2 | 6.9 |
| 1 1 2 | 1.8651 | 48.79 | 12 | 40.5 | 2.4 | 9.8 | 1.8 |
| 3 2 1 | 1.7819 | 51.23 | 24 | 47.1 | 5.7 | 29.3 | 28.8 |
| 2 1 2 | 1.7130 | 53.45 | 24 | 7.8 | 0.1 | 6.5 | 1.3 |
| 4 1 1 | 1.7110 | 53.51 | 24 | 28.8 | 1.9 | 4.6 | 0.7 |
| 3 3 0 | 1.6677 | 55.02 | 6 | 70.8 | 2.7 | 26.7 | 5.3 |
| 3 0 2 | 1.6498 | 55.67 | 12 | 49.6 | 2.6 | 12.9 | 2.5 |
| 4 2 0 | 1.6376 | 56.12 | 12 | 11.2 | 0.1 | 19.3 | 5.4 |
| 2 2 2 | 1.5667 | 58.90 | 12 | 139.4 | 18.3 | 50.3 | 34.1 |
| 5 1 0 | 1.5563 | 59.33 | 12 | 37.5 | 1.3 | 16.0 | 3.4 |
| 3 1 2 | 1.5417 | 59.95 | 24 | 32.2 | 1.9 | 20.3 | 10.9 |
| 3 3 1 | 1.5403 | 60.01 | 12 | 48.9 | 2.2 | 25.2 | 8.3 |
| 4 2 1 | 1.5165 | 61.05 | 24 | 99.3 | 17.1 | 39.6 | 40.1 |
| 5 1 1 | 1.4513 | 64.12 | 24 | 39.4 | 2.4 | 12.9 | 4.0 |
| 6 0 0 | 1.4442 | 64.47 | 6 | 163.0 | 10.2 | 96.9 | 55.4 |
| 3 2 2 | 1.4133 | 66.05 | 24 | 3.8 | 0.0 | 16.2 | 6.0 |
| 4 1 2 | 1.3772 | 68.02 | 24 | 46.6 | 3.0 | 16.2 | 5.7 |
| 6 0 1 | 1.3591 | 69.05 | 12 | 64.1 | 2.7 | 65.5 | 46.0 |

### Limits

As a test, six supercells were drawn from the harmonic phonons' own distribution of displacements, with zero-point motion. This is the rms force that the harmonic constants miss in them, as a share of the whole, at the first of 100, 300 and 600 K where it passes 40%. The test's supercell is smaller than the phonons', and has harmonic constants of its own. A large share need not shift an element's mean frequency much.

| T (K) | All atoms of S6 | B | O | Cu | Rb |
| --- | --- | --- | --- | --- | --- |
| 600 | 42% | 32% | 49% | 34% | 47% |

Texture, absorption, anomalous scattering and diffuse scattering are left out. Neutrons are strongly absorbed by natural B, and that absorption is left out. With the force constants interpolated between the supercell's own wave vectors, S6 has imaginary modes down to 0.22i THz, which are left out of any sum that meets them. At q = (0, 0, 1/8) in the conventional cell's reciprocal axes, interpolation gives 0.13i THz, and a supercell that holds that wave vector gives 0.35 THz. So that mode is an artefact of the interpolation. In S6 42% of the rms force at 600 K isn't harmonic, so its values at that temperature and above are rough. No separate long-range electric term is added to the phonons, so the splitting of longitudinal from transverse optical modes is missing at Γ and rough near it.

## Local structure and the atoms' vibrations of polymorph S6

The phonons here are calculated in the learned interatomic potential that was used for the structure search.

Total scattering and X-ray absorption fine structure see distances between atoms, blurred by vibration. Neighbours tend to move together, so the blur is less than their separate motions would give. For two atoms joined by the unit vector d, the mean square relative displacement is σ² = d·U₁·d + d·U₂·d − 2⟨(d·u₁)(d·u₂)⟩, where U is an atom's own mean square displacement and the last term is summed over all the phonons with their phases.

### Polymorph S6

The phonons are the learned potential's, from a supercell of 1911 atoms and a mesh of 16×8×8 wave vectors. Distances are those of its static structure, with no thermal expansion.

#### Near contacts

Each row is a set of contacts that symmetry makes equal, in the first shell of its two elements. Two elements are listed if their shortest distance is within 1.25 times the larger of their nearest-neighbour distances. A shell ends at the widest gap in their distances that begins within 1.35 times the shortest. σ² is in Å². The last column is the share of the two atoms' separate motion at 300 K that their moving together removes.

| Pair | Length (Å) | In the primitive cell | σ² at 20 K | σ² at 100 K | σ² at 200 K | σ² at 300 K | σ² at 450 K | σ² at 600 K | Correlation |
| --- | --- | --- | --- | --- | --- | --- | --- | --- | --- |
| B–O | 1.370 | 3 | 0.0021 | 0.0021 | 0.0021 | 0.0021 | 0.0022 | 0.0024 | 91% |
| B–O | 1.377 | 6 | 0.0022 | 0.0022 | 0.0022 | 0.0022 | 0.0023 | 0.0025 | 90% |
| Cu–O | 1.799 | 6 | 0.0020 | 0.0020 | 0.0021 | 0.0024 | 0.0028 | 0.0034 | 91% |
| Cu–O | 1.836 | 6 | 0.0021 | 0.0021 | 0.0023 | 0.0026 | 0.0033 | 0.0040 | 90% |
| Rb–O | 2.819 | 12 | 0.0059 | 0.0077 | 0.0120 | 0.0170 | 0.0247 | 0.0325 | 68% |
| Rb–Cu | 3.487 | 12 | 0.0051 | 0.0105 | 0.0194 | 0.0287 | 0.0427 | 0.0568 | 43% |
| Rb–Cu | 3.630 | 12 | 0.0046 | 0.0087 | 0.0158 | 0.0233 | 0.0347 | 0.0461 | 54% |

Where a shell is narrow, a measurement sees its thermal σ² and the static variance of its lengths added together. By kind, and split at any gap of over 0.2 Å, these are:

| Pair | Contacts in the primitive cell | Mean length (Å) | Static variance (Å²) | Thermal σ² at 20 K (Å²) | At 300 K | Range of lengths (Å) | Range of σ² at 300 K |
| --- | --- | --- | --- | --- | --- | --- | --- |
| B–O | 9 | 1.375 | 0.0000 | 0.0021 | 0.0022 | 1.370 to 1.377 | 0.0021 to 0.0022 |
| Cu–O | 12 | 1.818 | 0.0003 | 0.0020 | 0.0025 | 1.799 to 1.836 | 0.0024 to 0.0026 |
| Rb–O | 12 | 2.819 | 0.0000 | 0.0059 | 0.0170 | 2.819 to 2.819 | 0.0170 to 0.0170 |
| Rb–Cu | 24 | 3.558 | 0.0051 | 0.0048 | 0.0260 | 3.487 to 3.630 | 0.0233 to 0.0287 |

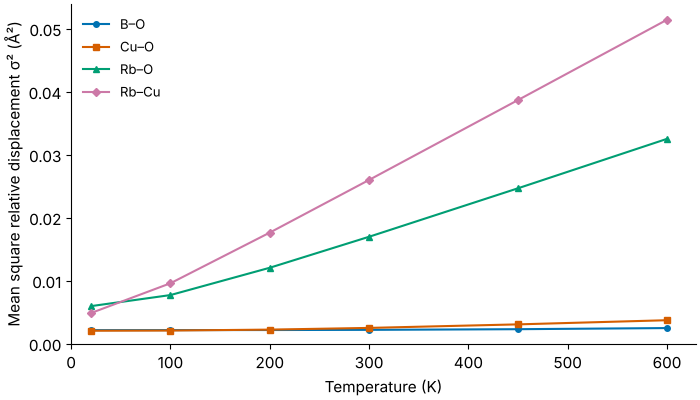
The mean σ² of each kind of near contact in S6. A stiff bond has a small value that rises slowly.

#### Pair distribution

Every pair within 13.5 Å adds a Gaussian of variance σ² at its distance. With ρᵢⱼ(r) the pairs of two elements per Å and per atom, each counted from both of its atoms, ρ the atoms per Å³ and w an element's weight, G(r) = Σ wᵢ·wⱼ·ρᵢⱼ(r)/(⟨w⟩²·r) − 4πr·ρ. Here ρ = 1/17.135. For X-rays w is taken as the atomic number, and for neutrons it is the natural element's scattering length in pymatgen's table. At 300 K, in 1/Å²:

| r (Å) | X-rays | neutrons |
| --- | --- | --- |
| 1.20 | −0.88 | −0.88 |
| 1.30 | −0.75 | 0.21 |
| 1.40 | −0.45 | 2.29 |
| 1.50 | −1.08 | −1.00 |
| 1.60 | −1.17 | −1.17 |
| 1.70 | −0.93 | −0.79 |
| 1.80 | 2.04 | 3.56 |
| 1.90 | −0.40 | 0.05 |
| 2.00 | −1.46 | −1.45 |
| 2.10 | −1.54 | −1.54 |
| 2.20 | −1.61 | −1.60 |
| 2.30 | −1.49 | −0.92 |
| 2.40 | −1.27 | 0.17 |
| 2.50 | −1.70 | −1.54 |
| 2.60 | −1.47 | −1.51 |
| 2.70 | −0.58 | −0.76 |
| 2.80 | 0.99 | 0.95 |
| 2.90 | 1.59 | 1.93 |
| 3.00 | −0.19 | −0.32 |
| 3.10 | −1.01 | −1.01 |
| 3.20 | −0.56 | −0.56 |
| 3.30 | 0.28 | −0.38 |
| 3.40 | 1.67 | 0.08 |
| 3.50 | 3.29 | 1.05 |
| 3.60 | 3.85 | 1.89 |
| 3.70 | 2.45 | 0.91 |
| 3.80 | 0.39 | −0.61 |
| 3.90 | −0.84 | −1.27 |
| 4.00 | −0.93 | −1.09 |
| 4.10 | 0.11 | 0.40 |
| 4.20 | −0.39 | −0.11 |
| 4.30 | −1.19 | −0.77 |
| 4.40 | −1.25 | −0.35 |
| 4.50 | −1.08 | 0.44 |
| 4.60 | −0.87 | 1.23 |
| 4.70 | −0.78 | 0.81 |
| 4.80 | −0.24 | 0.29 |
| 4.90 | 1.30 | 0.99 |
| 5.00 | 2.41 | 1.71 |
| 5.10 | 1.37 | 1.02 |
| 5.20 | −0.39 | −0.21 |
| 5.30 | −1.51 | −0.99 |
| 5.40 | −2.14 | −1.45 |
| 5.50 | −2.45 | −1.71 |
| 5.60 | −2.24 | −1.53 |
| 5.70 | −1.22 | −0.58 |
| 5.80 | −0.21 | 0.53 |
| 5.90 | 0.24 | 1.10 |
| 6.00 | 0.89 | 0.85 |
| 6.10 | 1.69 | 0.72 |
| 6.20 | 2.21 | 1.05 |
| 6.30 | 2.33 | 1.28 |
| 6.40 | 2.16 | 1.05 |
| 6.50 | 1.72 | 0.33 |
| 6.60 | 1.07 | −0.47 |
| 6.70 | 0.48 | −0.91 |
| 6.80 | 0.10 | −0.85 |
| 6.90 | −0.13 | −0.29 |
| 7.00 | −0.34 | 0.34 |
| 7.10 | −0.73 | 0.33 |
| 7.20 | −1.32 | −0.06 |
| 7.30 | −1.92 | −0.58 |
| 7.40 | −2.08 | −0.88 |
| 7.50 | −1.52 | −0.67 |
| 7.60 | −0.56 | −0.32 |
| 7.70 | 0.23 | −0.31 |
| 7.80 | 0.62 | −0.55 |
| 7.90 | 0.68 | −0.56 |
| 8.00 | 0.29 | −0.44 |

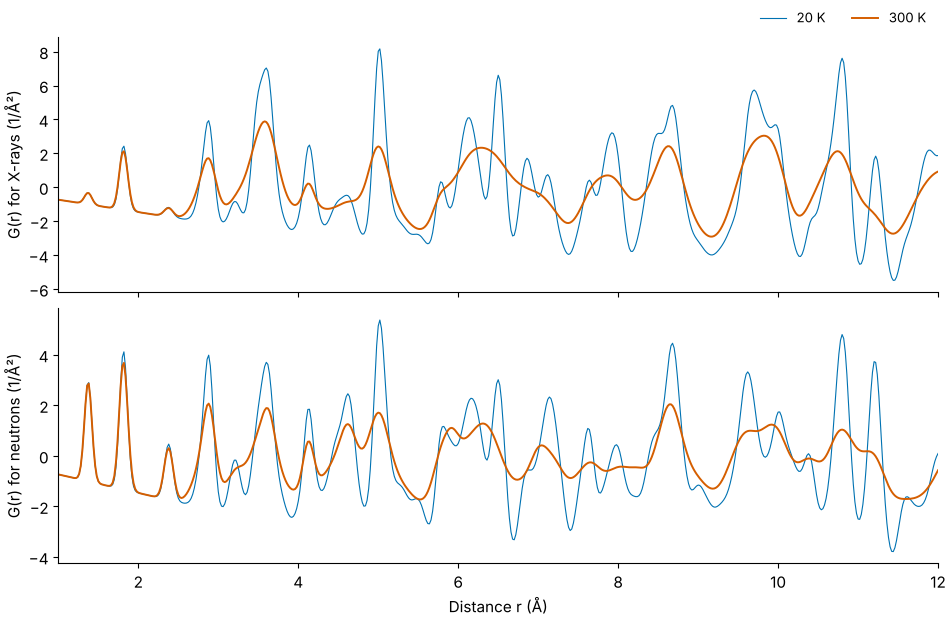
The reduced pair distribution function of S6 at 20 and 300 K, weighted for X-rays and for neutrons. The peaks' widths come from harmonic vibration alone, with no instrument's blur.

#### Kinetic energies and isotopes

An atom's kinetic energy K is half of its share of every mode's energy, and its mean force constant is its mass times its mean square angular frequency. K exceeds the classical 3kT/2 by an amount that, when hot, goes as the force constant over the mass, so among one element's sites the stiffest draws the heavy isotopes most. Modes too soft to count elsewhere are given their classical energy here. For a nominal isotope one unit heavier than the element's mean mass m, whether or not it has one, ln β = (K/kT − 3/2)/(m + 1), to first order in the mass. For the first site below at 300 K that is (89.932/25.852 − 1.5)/(10.81 + 1) = 167.55×10⁻³. Between two phases at equilibrium the difference of their 1000 ln β is the vibrational part of the fractionation, per thousand. In the heaviest elements the nucleus's size matters more.

| Element | Atoms | Nearest neighbour (Å) | K at 20 K (meV) | K at 300 K | K at 600 K | Force constant (N/m) | 1000 ln β at 300 K | At 600 K |
| --- | --- | --- | --- | --- | --- | --- | --- | --- |
| B | 1 | 1.370 | 84.230 | 89.932 | 110.283 | 637 | 167.55 | 53.60 |
| B | 2 | 1.377 | 83.377 | 89.052 | 109.443 | 616 | 164.66 | 52.22 |
| O | 6 | 1.377 | 45.911 | 60.070 | 90.170 | 347 | 48.45 | 14.35 |
| O | 3 | 1.370 | 50.367 | 63.544 | 92.291 | 406 | 56.36 | 16.77 |
| Cu | 6 | 1.799 | 16.333 | 42.537 | 79.572 | 209 | 2.25 | 0.60 |
| Rb | 3 | 2.819 | 8.033 | 39.423 | 77.881 | 44 | 0.29 | 0.07 |

### Limits

As a test, six supercells were drawn from the harmonic phonons' own distribution of displacements, with zero-point motion. This is the rms force that the harmonic constants miss in them, as a share of the whole, at the first of 100, 300 and 600 K where it passes 40%. The test's supercell is smaller than the phonons', and has harmonic constants of its own. A large share need not shift an element's mean frequency much.

| T (K) | All atoms of S6 | B | O | Cu | Rb |
| --- | --- | --- | --- | --- | --- |
| 600 | 42% | 32% | 49% | 34% | 47% |

The motion is harmonic, so the peaks are symmetric. These values have no error bar of their own. With the force constants interpolated between the supercell's own wave vectors, S6 has imaginary modes down to 0.22i THz, which are left out of any sum that meets them. At q = (0, 0, 1/8) in the conventional cell's reciprocal axes, interpolation gives 0.13i THz, and a supercell that holds that wave vector gives 0.35 THz. So that mode is an artefact of the interpolation. In S6 42% of the rms force at 600 K isn't harmonic, so its values at that temperature and above are rough. No separate long-range electric term is added to the phonons, so the splitting of longitudinal from transverse optical modes is missing at Γ and rough near it. Neutrons are strongly absorbed by natural B, and that absorption is left out.

## Optical properties of RbCu2BO3 in polymorph S6

It is one ordered structure, in space group P-62m.

#### Set-up

The cell has 21 atoms, and these vectors in Å, which fix the axes x, y and z and all fractional coordinates: a₁ = (0.0024, 0.0000, -3.9851); a₂ = (-9.9894, 0.0000, -0.0039); a₃ = (-4.9947, 8.6502, -0.0020). The ground state is that of r²SCAN+rVV10 in VASP, at 600 eV on a 6×3×3 mesh, with 156 valence electrons.

```
       N       E                     dE             d eps       ncg     rms          rms(c)
DAV:   1    -0.216601443527E+03   -0.21660E+03   -0.35078E+00  5970   0.154E+01    0.683E+00
DAV:   2    -0.216550996556E+03    0.50447E-01   -0.18098E+00  4905   0.153E+01    0.397E+00
DAV:   3    -0.216485513988E+03    0.65483E-01   -0.53260E-01  5580   0.846E+00    0.558E+00
DAV:   4    -0.216493108170E+03   -0.75942E-02   -0.10443E-01  7140   0.265E+00    0.942E+00
DAV:   5    -0.216485727092E+03    0.73811E-02   -0.32743E-02  6795   0.171E+00    0.137E+01
DAV:   6    -0.216493928505E+03   -0.82014E-02   -0.45183E-02  7680   0.136E+00    0.321E+01
DAV:   7    -0.216494884780E+03   -0.95627E-03   -0.39698E-03  6030   0.313E-01    0.337E+01
DAV:   8    -0.216485857268E+03    0.90275E-02   -0.23251E-02  6990   0.794E-01    0.121E+01
DAV:   9    -0.216485231276E+03    0.62599E-03   -0.53889E-02  8145   0.976E-01    0.145E+01
DAV:  10    -0.216481636984E+03    0.35943E-02   -0.24370E-02  7095   0.433E-01    0.144E+00
DAV:  11    -0.216481655859E+03   -0.18876E-04   -0.16582E-03  7305   0.341E-01    0.174E+00
DAV:  12    -0.216481591027E+03    0.64833E-04   -0.38345E-04  7215   0.225E-01    0.178E+00
DAV:  13    -0.216481491567E+03    0.99460E-04   -0.26211E-04  7965   0.116E-01    0.376E-01
DAV:  14    -0.216481477334E+03    0.14233E-04   -0.10937E-04  7050   0.478E-02    0.497E-01
DAV:  15    -0.216481477875E+03   -0.54085E-06   -0.12128E-05  3765   0.351E-02
   1 F= -.21648148E+03 E0= -.21648148E+03  d E =-.107159E-15
```

Its density was then held while many empty bands were found on other meshes. ε₂ is the sum of the squared dipoles of all the vertical transitions at each energy, integrated by tetrahedra, and ε₁ follows from it by the Kramers–Kronig relation. This treats electrons and holes as independent, so it has no excitons, no local fields and no transitions that need a phonon. These are the optical run's main settings.

```
ENCUT = 600
NBANDS = 188
ISMEAR = -5
SIGMA = 0.03
METAGGA = R2SCAN
LUSE_VDW = True
BPARAM = 11.95
CPARAM = 0.0093
ICHARG = 11
LOPTICS = True
OMEGAMAX = 120
NEDOS = 12001
CSHIFT = 1e-06
```

#### Convergence

On the 5×3×3 mesh VASP's real part begins with the static tensor:

```
  frequency dependent      REAL DIELECTRIC FUNCTION (independent particle, no local field effects) density-density
     E(ev)        X           Y           Z          XY          YZ          ZX
    0.000000    3.605609    3.611827    3.237985    0.000000    0.000000    0.000042
```

On the 7×4×4 mesh VASP's real part begins with the static tensor:

```
  frequency dependent      REAL DIELECTRIC FUNCTION (independent particle, no local field effects) density-density
     E(ev)        X           Y           Z          XY          YZ          ZX
    0.000000    3.629045    3.627588    3.296052    0.000000    0.000000   -0.000346
```

| Mesh | Distinct points | Bands | Complete to (eV) | Least direct gap (eV) | ε₁(0) along x | Along y | Along z | Mean |
| --- | --- | --- | --- | --- | --- | --- | --- | --- |
| 5×3×3 | 16 | 190 | 24.32 | 2.232 | 3.606 | 3.612 | 3.238 | 3.485 |
| 7×4×4 | 37 | 195 | 24.95 | 2.198 | 3.629 | 3.628 | 3.296 | 3.518 |

A run is complete up to its top band's lowest level, measured from the valence top. VASP rounds the number of bands up to suit its processors, so two meshes can have unlike numbers. The finer mesh is the one used from here on. As a check, the static limit was also summed directly from the dipoles at the mesh's points, as ε = 1 + (8π e²/V) Σ w r²/ΔE, where r² is the squared dipole as a mean over x, y and z, with e² = 14.400 eV Å, V = 344.35 Å³ and w each point's weight with its spins. That gives 3.487, against 3.518 from VASP. Up to 22 eV, where both runs are complete, this sum is 3.359 on the coarser mesh and 3.360 on the finer. The table shows how this sum and the oscillator strengths build up with the transitions' energy.

| Up to (eV) | ε₁(0) so far | Electrons' worth of strength |
| --- | --- | --- |
| 3 | 1.006 | 0.01 |
| 4 | 1.262 | 0.83 |
| 5 | 1.795 | 3.47 |
| 6 | 2.071 | 5.54 |
| 7 | 2.285 | 7.79 |
| 8 | 2.423 | 9.72 |
| 9 | 2.554 | 12.08 |
| 10 | 2.657 | 14.38 |
| 12 | 2.838 | 19.80 |
| 14 | 2.973 | 25.50 |
| 16 | 3.089 | 32.05 |
| 18 | 3.176 | 38.35 |
| 20 | 3.278 | 47.55 |
| 22 | 3.360 | 56.49 |
| 24 | 3.414 | 63.56 |
| 26 | 3.448 | 68.83 |
| 28 | 3.466 | 72.15 |
| 30 | 3.476 | 74.14 |
| all | 3.487 | 77.28 |

A complete set of bands would give about the cell's 156 electrons, so 79 are missing, all in transitions above 24.95 eV. One electron's strength at the energy ΔE adds (4π e² ħ²/mV)/ΔE² = 4.00 eV²/ΔE² to the static permittivity. So the permittivity here is too low, by at most 79 × 4.00/24.95² = 0.51, and by less as far as those transitions lie higher.

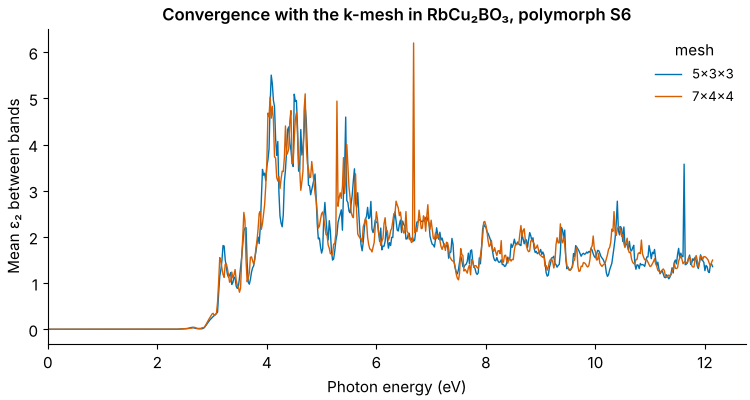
The mean ε₂ of transitions between bands on each k-mesh, as calculated, with no shift and no further smoothing.

#### The gap

The band edges were sought on the finer mesh and in a further run at the held density, at Γ and at the band edges' own points. These are VASP's levels in eV round the gap, where the edges and the least direct gap lie.

```
 k-point     2 :      -0.5000    0.0000    0.0000
  band No.  band energies     occupation
     77       1.1693      2.00000
     78       1.8322      2.00000
     79       3.9871      0.00000
     80       5.1356      0.00000
 k-point     3 :       0.0000    0.0000    0.0000
  band No.  band energies     occupation
     77       1.1826      2.00000
     78       1.5710      2.00000
     79       3.8956      0.00000
     80       5.0151      0.00000
```

So r²SCAN+rVV10 has the valence top at (-0.5, 0, 0) and the conduction bottom at Γ, and its gap is 3.8956 − 1.8322 = 2.063 eV. The least direct gap is 2.155 eV, at (-0.5, 0, 0).

A semilocal functional tends to make gaps too narrow, so the levels were calculated again in the hybrid HSE06. A gap needs fewer k-points than a spectrum does. It was run at 500 eV on a 4×2×2 mesh, with the band edges' own points added at no weight where the mesh lacks them. r²SCAN was run first with the same settings and no rVV10, to give the starting orbitals and a gap to compare with.

```
 k-point     3 :       0.5000    0.0000    0.0000
  band No.  band energies     occupation
     77       1.2022      2.00000
     78       1.8620      2.00000
     79       4.0765      0.00000
     80       5.2239      0.00000
 k-point     1 :       0.0000    0.0000    0.0000
  band No.  band energies     occupation
     77       1.2149      2.00000
     78       1.6044      2.00000
     79       3.9675      0.00000
     80       5.0869      0.00000
```

Its gap is 3.9675 − 1.8620 = 2.105 eV, and its least direct gap among these few points 2.215 eV. The hybrid then took these settings and cycles.

```
ENCUT = 500
NBANDS = 90
GGA = PE
LHFCALC = True
HFSCREEN = 0.20787
PRECFOCK = Fast
```

```
       N       E                     dE             d eps       ncg     rms          rms(c)
DAV:   1    -0.149019568877E+03   -0.14902E+03   -0.25552E+00  2478   0.166E+01    0.625E+00
DAV:   2    -0.149030422484E+03   -0.10854E-01   -0.11979E+00  2070   0.126E+01    0.781E+00
DAV:   3    -0.149030224874E+03    0.19761E-03   -0.14427E-01  2790   0.275E+00    0.572E+00
DAV:   4    -0.149026715723E+03    0.35092E-02   -0.19830E-02  2298   0.105E+00    0.429E+00
DAV:   5    -0.149022729407E+03    0.39863E-02   -0.68141E-03  2016   0.833E-01    0.297E+00
DAV:   6    -0.149021068485E+03    0.16609E-02   -0.27291E-03  1920   0.348E-01    0.203E+00
DAV:   7    -0.149020143723E+03    0.92476E-03   -0.52816E-04  1038   0.168E-01    0.149E+00
DAV:   8    -0.149019634794E+03    0.50893E-03   -0.43237E-04  1002   0.132E-01    0.108E+00
DAV:   9    -0.149019377072E+03    0.25772E-03   -0.36491E-04   954   0.138E-01    0.790E-01
DAV:  10    -0.149019252804E+03    0.12427E-03   -0.32280E-04   966   0.125E-01
   1 F= -.14901925E+03 E0= -.14901925E+03  d E =-.819121E-12
```

These are its levels at every point that was run.

```
 k-point     1 :       0.0000    0.0000    0.0000
  band No.  band energies     occupation
     77       0.0370      2.00000
     78       0.8145      2.00000
     79       4.4207      0.00000
     80       5.3923      0.00000
 k-point     2 :       0.2500    0.0000    0.0000
  band No.  band energies     occupation
     77       0.0327      2.00000
     78       0.9573      2.00000
     79       4.5361      0.00000
     80       5.6131      0.00000
 k-point     3 :       0.5000    0.0000    0.0000
  band No.  band energies     occupation
     77       0.1300      2.00000
     78       1.1285      2.00000
     79       4.3571      0.00000
     80       5.5739      0.00000
 k-point     4 :       0.0000    0.5000    0.0000
  band No.  band energies     occupation
     77       0.1393      2.00000
     78       0.6059      2.00000
     79       4.5654      0.00000
     80       5.2789      0.00000
 k-point     5 :       0.2500    0.5000    0.0000
  band No.  band energies     occupation
     77       0.2957      2.00000
     78       0.7455      2.00000
     79       4.8249      0.00000
     80       5.3269      0.00000
 k-point     6 :       0.5000    0.5000    0.0000
  band No.  band energies     occupation
     77       0.4946      2.00000
     78       0.8957      2.00000
     79       4.9055      0.00000
     80       4.9473      0.00000
 k-point     7 :       0.0000    0.0000    0.5000
  band No.  band energies     occupation
     77       0.1388      2.00000
     78       0.6060      2.00000
     79       4.5654      0.00000
     80       5.2790      0.00000
 k-point     8 :       0.2500    0.0000    0.5000
  band No.  band energies     occupation
     77       0.2953      2.00000
     78       0.7456      2.00000
     79       4.8249      0.00000
     80       5.3270      0.00000
 k-point     9 :       0.5000    0.0000    0.5000
  band No.  band energies     occupation
     77       0.4943      2.00000
     78       0.8957      2.00000
     79       4.9052      0.00000
     80       4.9478      0.00000
```

The valence top lies at (0.5, 0, 0) and the conduction bottom at (0.5, 0, 0), so the gap is 4.3571 − 1.1285 = 3.229 eV. Among these points the least direct gap is 3.229 eV, at (0.5, 0, 0). At the same settings the hybrid thus changes the gap by +1.123 eV. Those settings, with no rVV10, a lower cutoff and fewer points, take the gap from r²SCAN+rVV10's 2.063 to 2.106 eV, which no error bar here covers. Against the gap of the spectrum's own bands, HSE06's lies 3.2286 − 2.0634 = 1.1652 eV higher. Moving all their empty levels up by that puts their least direct gap at 2.155 + 1.165 = 3.32 eV.

For an error bar both were run again on a 3×2×2 mesh. First r²SCAN, then HSE06:

```
 k-point     7 :      -0.5000    0.0000    0.0000
  band No.  band energies     occupation
     77       1.1969      2.00000
     78       1.8573      1.99770
     79       4.0759      0.00000
     80       5.2225      0.00000
 k-point     1 :       0.0000    0.0000    0.0000
  band No.  band energies     occupation
     77       1.2096      2.00000
     78       1.5998      2.00000
     79       3.9644      0.00000
     80       5.0858      0.00000
```

```
 k-point     7 :      -0.5000    0.0000    0.0000
  band No.  band energies     occupation
     77       0.1285      2.00000
     78       1.1271      2.00000
     79       4.3526      0.00000
     80       5.5696      0.00000
```

Here the gaps are 3.9644 − 1.8573 = 2.107 eV and 4.3526 − 1.1271 = 3.225 eV, so the hybrid's change is +1.118 eV. HSE06's gaps on the two meshes differ by |3.2286 − 3.2255| = 0.0031 eV.

Spin–orbit coupling was left out, since no p, d or f shell of arsenic or a heavier element makes up 5% of either band edge.

#### Which transitions are allowed

A transition's oscillator strength along an axis is f = ΔE |r|² / (ħ²/2m), with r the dipole between its two states, read from VASP's file WAVEDER. It is added up over degenerate levels, for one spin. ħ²/2m is 3.810 eV Å². Here and below, physical constants are CODATA's. V1 is the highest filled band and C1 the lowest empty one. Here a transition counts as allowed if f reaches 0.05 along some axis, as forbidden if it stays under 0.001, and as weak in between. These are the lowest at the points of the further run, among those from at most the 11 highest filled bands to at most the 7 lowest empty ones, with r²SCAN+rVV10's own energies.

At (0.429, 0, 0):

| ΔE (eV) | From | To | r² along x, y, z (Å²) | f along x | f along y | f along z | Kind |
| --- | --- | --- | --- | --- | --- | --- | --- |
| 2.198 | V1 (Cu d 67%, O p 19% and Cu s 14%) | C1 (Cu p 33%, Cu d 13%, B p 12%, O p 12%, Rb s 11% and Rb d 11%) | 0.0000, 0.0000, 0.0000 | 0.0000 | 0.0000 | 0.0000 | forbidden |
| 2.843 | V2+3 (Cu d 72% and O p 27%) | C1 (Cu p 33%, Cu d 13%, B p 12%, O p 12%, Rb s 11% and Rb d 11%) | 0.2996, 0.2994, 0.0000 | 0.2236 | 0.2235 | 0.0000 | allowed |
| 3.077 | V4+5 (Cu d 84%) | C1 (Cu p 33%, Cu d 13%, B p 12%, O p 12%, Rb s 11% and Rb d 11%) | 0.0290, 0.0290, 0.0000 | 0.0234 | 0.0234 | 0.0000 | weak |
| 3.305 | V6+7 (Cu d 81% and O p 10%) | C1 (Cu p 33%, Cu d 13%, B p 12%, O p 12%, Rb s 11% and Rb d 11%) | 0.0002, 0.0002, 0.0000 | 0.0002 | 0.0002 | 0.0000 | forbidden |
| 3.354 | V1 (Cu d 67%, O p 19% and Cu s 14%) | C2+3 (Cu p 41%, O p 27% and Cu d 14%) | 0.0222, 0.0222, 0.0000 | 0.0195 | 0.0195 | 0.0000 | weak |
| 3.379 | V8 (Cu d 56% and O p 30%) | C1 (Cu p 33%, Cu d 13%, B p 12%, O p 12%, Rb s 11% and Rb d 11%) | 0.0000, 0.0000, 0.9665 | 0.0000 | 0.0000 | 0.8572 | allowed |
| 3.382 | V1 (Cu d 67%, O p 19% and Cu s 14%) | C4 (Cu p 53% and Rb d 14%) | 0.0000, 0.0000, 0.0000 | 0.0000 | 0.0000 | 0.0000 | forbidden |
| 3.397 | V9+10 (Cu d 79% and O p 19%) | C1 (Cu p 33%, Cu d 13%, B p 12%, O p 12%, Rb s 11% and Rb d 11%) | 0.0122, 0.0123, 0.0001 | 0.0109 | 0.0109 | 0.0001 | weak |
| 3.528 | V11 (Cu d 83% and O p 14%) | C1 (Cu p 33%, Cu d 13%, B p 12%, O p 12%, Rb s 11% and Rb d 11%) | 0.0000, 0.0000, 0.0000 | 0.0000 | 0.0000 | 0.0000 | forbidden |
| 3.985 | V1 (Cu d 67%, O p 19% and Cu s 14%) | C5 (Cu d 35%, Cu s 21%, O s 12% and O p 12%) | 0.0000, 0.0000, 0.0000 | 0.0000 | 0.0000 | 0.0000 | forbidden |
| 3.999 | V2+3 (Cu d 72% and O p 27%) | C2+3 (Cu p 41%, O p 27% and Cu d 14%) | 0.0556, 0.0557, 0.0066 | 0.0584 | 0.0584 | 0.0069 | allowed |
| 4.027 | V2+3 (Cu d 72% and O p 27%) | C4 (Cu p 53% and Rb d 14%) | 0.0185, 0.0185, 0.0000 | 0.0196 | 0.0195 | 0.0000 | weak |

At (-0.5, 0, 0):

| ΔE (eV) | From | To | r² along x, y, z (Å²) | f along x | f along y | f along z | Kind |
| --- | --- | --- | --- | --- | --- | --- | --- |
| 2.155 | V1 (Cu d 67%, O p 19% and Cu s 13%) | C1 (Cu p 42%, B p 16%, Rb s 14%, Rb d 14% and O p 11%) | 0.0000, 0.0000, 0.0000 | 0.0000 | 0.0000 | 0.0000 | forbidden |
| 2.818 | V2+3 (Cu d 72% and O p 27%) | C1 (Cu p 42%, B p 16%, Rb s 14%, Rb d 14% and O p 11%) | 0.3536, 0.3533, 0.0000 | 0.2615 | 0.2613 | 0.0000 | allowed |
| 3.036 | V4+5 (Cu d 84%) | C1 (Cu p 42%, B p 16%, Rb s 14%, Rb d 14% and O p 11%) | 0.0000, 0.0000, 0.0000 | 0.0000 | 0.0000 | 0.0000 | forbidden |
| 3.262 | V6+7 (Cu d 80% and O p 10%) | C1 (Cu p 42%, B p 16%, Rb s 14%, Rb d 14% and O p 11%) | 0.0000, 0.0000, 0.0000 | 0.0000 | 0.0000 | 0.0000 | forbidden |
| 3.304 | V1 (Cu d 67%, O p 19% and Cu s 13%) | C2+3 (Cu p 49% and O p 27%) | 0.0000, 0.0000, 0.0000 | 0.0000 | 0.0000 | 0.0000 | forbidden |
| 3.317 | V8 (Cu d 59%, O p 28% and Cu s 10%) | C1 (Cu p 42%, B p 16%, Rb s 14%, Rb d 14% and O p 11%) | 0.0000, 0.0000, 1.2935 | 0.0000 | 0.0000 | 1.1260 | allowed |
| 3.343 | V1 (Cu d 67%, O p 19% and Cu s 13%) | C4 (Cu p 49%, Rb d 13% and Cu d 11%) | 0.0000, 0.0000, 0.0000 | 0.0000 | 0.0000 | 0.0000 | forbidden |
| 3.376 | V9+10 (Cu d 79% and O p 19%) | C1 (Cu p 42%, B p 16%, Rb s 14%, Rb d 14% and O p 11%) | 0.0196, 0.0196, 0.0000 | 0.0174 | 0.0174 | 0.0000 | weak |
| 3.504 | V11 (Cu d 83% and O p 14%) | C1 (Cu p 42%, B p 16%, Rb s 14%, Rb d 14% and O p 11%) | 0.0000, 0.0000, 0.0000 | 0.0000 | 0.0000 | 0.0000 | forbidden |
| 3.928 | V1 (Cu d 67%, O p 19% and Cu s 13%) | C5 (Cu d 36%, Cu s 20%, O p 14% and O s 12%) | 0.0000, 0.0000, 0.0000 | 0.0000 | 0.0000 | 0.0000 | forbidden |
| 3.967 | V2+3 (Cu d 72% and O p 27%) | C2+3 (Cu p 49% and O p 27%) | 0.0624, 0.0624, 0.0000 | 0.0650 | 0.0649 | 0.0000 | allowed |
| 4.006 | V2+3 (Cu d 72% and O p 27%) | C4 (Cu p 49%, Rb d 13% and Cu d 11%) | 0.0000, 0.0000, 0.0000 | 0.0000 | 0.0000 | 0.0000 | forbidden |

At Γ:

| ΔE (eV) | From | To | r² along x, y, z (Å²) | f along x | f along y | f along z | Kind |
| --- | --- | --- | --- | --- | --- | --- | --- |
| 2.325 | V1 (Cu d 70%, O p 15% and Cu s 14%) | C1 (Cu d 60%, O s 13% and O p 12%) | 0.0000, 0.0000, 0.0000 | 0.0000 | 0.0000 | 0.0000 | forbidden |
| 2.713 | V2+3 (Cu d 71% and O p 28%) | C1 (Cu d 60%, O s 13% and O p 12%) | 0.0000, 0.0000, 0.0000 | 0.0000 | 0.0000 | 0.0000 | forbidden |
| 3.127 | V4+5 (Cu d 86%) | C1 (Cu d 60%, O s 13% and O p 12%) | 0.1083, 0.1084, 0.0000 | 0.0889 | 0.0889 | 0.0000 | allowed |
| 3.160 | V6+7 (Cu d 72% and O p 26%) | C1 (Cu d 60%, O s 13% and O p 12%) | 0.0000, 0.0000, 0.0000 | 0.0000 | 0.0000 | 0.0000 | forbidden |
| 3.315 | V8+9 (Cu d 84% and O p 10%) | C1 (Cu d 60%, O s 13% and O p 12%) | 0.0005, 0.0005, 0.0000 | 0.0004 | 0.0004 | 0.0000 | forbidden |
| 3.352 | V10 (Cu d 80% and O p 17%) | C1 (Cu d 60%, O s 13% and O p 12%) | 0.0000, 0.0000, 0.0000 | 0.0000 | 0.0000 | 0.0000 | forbidden |
| 3.427 | V11 (Cu d 89%) | C1 (Cu d 60%, O s 13% and O p 12%) | 0.0000, 0.0000, 0.0011 | 0.0000 | 0.0000 | 0.0010 | forbidden |
| 3.444 | V1 (Cu d 70%, O p 15% and Cu s 14%) | C2 (Cu p 52% and Rb s 21%) | 0.0000, 0.0000, 0.0000 | 0.0000 | 0.0000 | 0.0000 | forbidden |
| 3.628 | V1 (Cu d 70%, O p 15% and Cu s 14%) | C3+4 (Cu d 36%, O p 27% and Cu p 13%) | 0.5194, 0.5200, 0.0000 | 0.4947 | 0.4952 | 0.0000 | allowed |
| 3.833 | V2+3 (Cu d 71% and O p 28%) | C2 (Cu p 52% and Rb s 21%) | 0.0000, 0.0000, 0.0000 | 0.0000 | 0.0000 | 0.0000 | forbidden |
| 3.921 | V1 (Cu d 70%, O p 15% and Cu s 14%) | C5+6 (Cu d 45%, O p 26% and Cu s 10%) | 0.0000, 0.0000, 0.0000 | 0.0000 | 0.0001 | 0.0000 | forbidden |
| 4.017 | V2+3 (Cu d 71% and O p 28%) | C3+4 (Cu d 36%, O p 27% and Cu p 13%) | 0.0000, 0.0000, 0.0005 | 0.0000 | 0.0000 | 0.0005 | forbidden |

The lowest transition, at (-0.5, 0, 0), goes from Cu d 67%, O p 19% and Cu s 13% to Cu p 42%, B p 16%, Rb s 14%, Rb d 14% and O p 11%. It is forbidden. The lowest allowed one at the points listed lies 0.663 eV higher, at (-0.5, 0, 0).

#### The spectrum

These are rows of VASP's imaginary part, every 0.1 eV and then every 0.5, on the 7×4×4 mesh, from just under the gap, before any shift.

```
  frequency dependent IMAGINARY DIELECTRIC FUNCTION (independent particle, no local field effects) density-density
     E(ev)      X         Y         Z        XY        YZ        ZX
    1.900000    0.000000    0.000000    0.000000    0.000000    0.000000    0.000000
    2.000000    0.000000    0.000000    0.000000    0.000000    0.000000    0.000000
    2.100000    0.000000    0.000000    0.000000    0.000000    0.000000    0.000000
    2.200000    0.000000    0.000000    0.000000    0.000000    0.000000    0.000000
    2.300000    0.000117    0.000117    0.000001    0.000000    0.000000    0.000006
    2.400000    0.005110    0.005126    0.000010    0.000000    0.000000    0.000003
    2.500000    0.018448    0.018484    0.000028    0.000000    0.000000    0.000003
    2.600000    0.032805    0.032890    0.000023    0.000000    0.000000    0.000041
    2.700000    0.052239    0.052762    0.000016    0.000000    0.000000    0.000019
    2.800000    0.029960    0.028810    0.001172    0.000000    0.000000    0.000478
    2.900000    0.178630    0.195198    0.011875    0.000000    0.000000    0.000433
    3.000000    0.465920    0.492049    0.034299    0.000000    0.000000   -0.001236
    3.100000    0.804273    0.880201    0.139032    0.000000    0.000000    0.004143
    3.200000    1.634607    1.721418    0.288008    0.000000    0.000000   -0.006495
    3.300000    1.603474    1.563000    0.290965    0.000000   -0.000000   -0.005523
    3.400000    1.316787    1.323732    0.805587    0.000000    0.000000    0.001397
    3.500000    0.570700    0.591202    1.160509    0.000000    0.000000   -0.002316
    3.600000    2.987736    3.189949    1.097046    0.000000    0.000000   -0.014398
    3.700000    1.223390    1.117145    2.532063    0.000000    0.000000   -0.032001
    3.800000    1.456540    1.480465    2.381576    0.000000    0.000000    0.004316
    3.900000    1.966236    2.007489    2.421202    0.000000    0.000000   -0.001688
    4.000000    3.493264    3.491012    3.817380    0.000000    0.000000   -0.002230
    4.100000    5.615268    5.911409    3.927901    0.000000    0.000000   -0.019413
    4.200000    2.915666    2.664916    4.030272    0.000000    0.000000    0.011761
    4.300000    3.779617    3.691073    2.779986    0.000000    0.000000    0.009802
    4.400000    4.245743    4.186684    2.985700    0.000000    0.000000    0.027346
    4.500000    4.645333    4.622132    3.230969    0.000000    0.000000    0.007816
    4.600000    3.372315    3.331907    3.990277    0.000000    0.000000   -0.017770
    4.700000    5.822394    5.716470    5.052579    0.000000    0.000000   -0.128636
    4.800000    2.741333    2.760752    3.758876    0.000000    0.000000    0.010458
    4.900000    2.513880    2.537918    2.816964    0.000000    0.000000   -0.026549
    5.000000    2.322243    2.155966    2.853782    0.000000    0.000000    0.005811
    5.100000    2.279480    2.224422    1.945231    0.000000    0.000000   -0.038904
    5.200000    1.566112    1.575717    1.720166    0.000000    0.000000   -0.012264
    5.300000    2.268406    2.298512    3.056578    0.000000    0.000000    0.015670
    5.400000    1.936058    1.964099    6.569259    0.000000    0.000000    0.101735
    5.500000    2.370721    2.399818    4.666600    0.000000    0.000000    0.009781
    5.600000    2.528953    3.110444    2.999987    0.000000   -0.000000   -0.047811
    5.700000    2.051193    2.002299    1.767188    0.000000    0.000000   -0.012623
    5.800000    2.913913    2.795643    1.379345    0.000000    0.000000    0.006871
    5.900000    1.854145    1.854001    1.592077    0.000000    0.000000   -0.010572
    6.000000    2.377661    2.375478    2.539765    0.000000    0.000000   -0.006182
    6.100000    2.129966    2.204401    1.629933    0.000000    0.000000    0.014642
    6.200000    2.120984    2.120226    2.114200    0.000000    0.000000    0.009028
    6.300000    2.586727    2.651269    1.752686    0.000000    0.000000    0.011077
    6.400000    3.059585    3.085966    1.863663    0.000000    0.000000    0.009217
    6.500000    2.427243    2.436737    1.343189    0.000000    0.000000   -0.003844
    6.600000    2.166017    2.248001    1.355185    0.000000    0.000000    0.000476
    6.700000    2.202954    2.187629    1.784510    0.000000    0.000000   -0.008227
    6.800000    2.520196    2.522378    2.093516    0.000000    0.000000    0.011251
    6.900000    2.304032    2.308732    1.714632    0.000000    0.000000   -0.000517
    7.000000    3.263549    2.990578    1.145375    0.000000    0.000000   -0.017857
    7.100000    2.412074    2.422400    0.938824    0.000000    0.000000    0.005923
    7.200000    2.132585    2.132559    0.918527    0.000000    0.000000    0.002978
    7.300000    2.285249    2.294144    0.949431    0.000000    0.000000   -0.002793
    7.400000    1.770599    1.762665    0.935554    0.000000    0.000000   -0.005318
    7.500000    1.220713    1.207062    0.779023    0.000000    0.000000    0.009643
    7.600000    1.537634    1.373941    0.756691    0.000000    0.000000    0.011471
    7.700000    1.841238    1.884476    0.662799    0.000000    0.000000    0.005261
    7.800000    1.690543    1.707603    0.782461    0.000000    0.000000    0.004988
    7.900000    1.954727    1.970784    0.850817    0.000000   -0.000000   -0.004128
    8.000000    2.812383    2.835274    1.123695    0.000000    0.000000    0.002492
    8.100000    2.351709    2.343136    1.189604    0.000000   -0.000000   -0.020724
    8.200000    1.874278    1.843422    1.031812    0.000000    0.000000   -0.003262
    8.300000    1.556816    1.529353    1.158813    0.000000    0.000000    0.001087
    8.400000    1.463859    1.450295    1.331637    0.000000    0.000000    0.002352
    8.500000    1.538466    1.564872    1.393836    0.000000    0.000000    0.008367
    8.600000    1.948658    1.959476    1.590673    0.000000    0.000000   -0.009116
    8.700000    2.285919    2.303200    1.649074    0.000000    0.000000   -0.001246
    8.800000    2.043466    2.023343    0.845615    0.000000    0.000000   -0.005437
    8.900000    2.228821    2.179974    0.774219    0.000000    0.000000    0.000930
    9.000000    2.019736    2.032434    0.664904    0.000000   -0.000000   -0.001019
    9.100000    1.732518    1.636266    0.827521    0.000000    0.000000    0.008698
    9.200000    1.824719    1.831265    0.743237    0.000000    0.000000    0.002147
    9.300000    2.758306    2.722184    0.647081    0.000000    0.000000    0.004552
    9.400000    2.348383    2.341623    0.763364    0.000000    0.000000   -0.005429
    9.500000    1.567607    1.557390    0.814535    0.000000    0.000000   -0.002710
    9.600000    1.637284    1.637462    1.199486    0.000000    0.000000   -0.005711
    9.700000    1.214261    1.224735    1.343156    0.000000    0.000000    0.006962
    9.800000    1.268738    1.250537    1.827347    0.000000    0.000000    0.004230
    9.900000    1.129484    1.146759    2.243227    0.000000    0.000000    0.002508
   10.000000    1.244243    1.251632    2.627558    0.000000    0.000000   -0.002919
   10.100000    1.394939    1.389895    1.398803    0.000000    0.000000   -0.001868
   10.200000    1.605822    1.681670    1.370357    0.000000    0.000000   -0.000702
   10.300000    2.527848    2.693520    1.680378    0.000000    0.000000   -0.019863
   10.400000    2.416347    2.296854    1.214807    0.000000    0.000000    0.000175
   10.500000    2.595202    2.595859    1.077898    0.000000    0.000000    0.006999
   10.600000    2.163446    2.216908    0.776022    0.000000    0.000000   -0.001368
   10.700000    1.712556    1.714079    0.810164    0.000000    0.000000   -0.003999
   10.800000    1.899474    1.888246    1.178139    0.000000    0.000000   -0.005726
   10.900000    1.490611    1.505158    1.374225    0.000000    0.000000    0.006534
   11.000000    1.330960    1.343546    1.382513    0.000000    0.000000   -0.000446
   11.100000    1.395792    1.380871    1.196161    0.000000    0.000000    0.012008
   11.200000    1.395783    1.395182    0.999097    0.000000    0.000000    0.005319
   11.300000    1.185819    1.194485    0.916576    0.000000    0.000000    0.002292
   11.400000    1.352263    1.347003    1.062048    0.000000    0.000000   -0.004713
   11.500000    1.448763    1.461006    1.056503    0.000000    0.000000    0.003268
   11.600000    1.560050    1.589383    1.048625    0.000000    0.000000    0.000055
   11.700000    1.818680    1.757197    0.990020    0.000000    0.000000    0.002136
   11.800000    1.435839    1.433067    1.112512    0.000000    0.000000    0.003842
   11.900000    1.333574    1.338651    1.575136    0.000000   -0.000000   -0.005795
   12.000000    1.401431    1.414654    1.872223    0.000000    0.000000    0.002973
   12.100000    1.487670    1.495897    1.153108    0.000000    0.000000   -0.000666
   12.500000    0.987506    0.992120    1.437927    0.000000    0.000000    0.002279
   13.000000    1.528709    1.515649    1.316521    0.000000    0.000000   -0.001483
   13.500000    1.605043    1.687096    1.671146    0.000000   -0.000000   -0.022230
   14.000000    1.187135    1.160882    1.601173    0.000000    0.000000   -0.000829
   14.500000    0.925660    0.928439    1.495961    0.000000    0.000000    0.009430
   15.000000    0.860299    0.878045    1.882324    0.000000    0.000000    0.000715
   15.500000    1.230261    1.215866    1.428184    0.000000    0.000000   -0.000912
   16.000000    1.361978    1.479486    1.285481    0.000000    0.000000    0.004600
   16.500000    1.328901    1.340702    0.972696    0.000000    0.000000    0.001242
   17.000000    0.949056    0.942285    1.425004    0.000000    0.000000    0.004675
   17.500000    1.223848    1.237925    1.241416    0.000000    0.000000   -0.007199
   18.000000    1.253957    1.256294    1.223150    0.000000   -0.000000   -0.015773
   18.500000    1.740172    1.717122    1.288025    0.000000    0.000000   -0.006600
   19.000000    1.834489    1.841937    1.185066    0.000000    0.000000   -0.001842
   19.500000    1.796344    1.808606    1.587294    0.000000    0.000000    0.010352
   20.000000    1.771373    1.762911    1.259453    0.000000    0.000000    0.007552
   20.500000    2.043120    1.964138    1.574416    0.000000    0.000000    0.001840
   21.000000    1.695764    1.640707    1.346411    0.000000    0.000000   -0.006608
   21.500000    1.123515    1.120548    0.773399    0.000000    0.000000    0.001860
   22.000000    1.140061    1.117280    1.134528    0.000000    0.000000   -0.007363
   22.500000    1.047494    1.066238    0.950558    0.000000    0.000000    0.002354
   23.000000    1.030934    1.018381    1.314846    0.000000    0.000000   -0.009940
   23.500000    0.811773    0.806887    0.874758    0.000000    0.000000   -0.001053
```

Every transition under 30 eV was moved up by the 1.165 eV that brings the gap to HSE06's, with its dipole kept, and ε₁ was found again. That takes the mean static permittivity from 3.52 to 3.15, with principal values from 2.96 to 3.25.

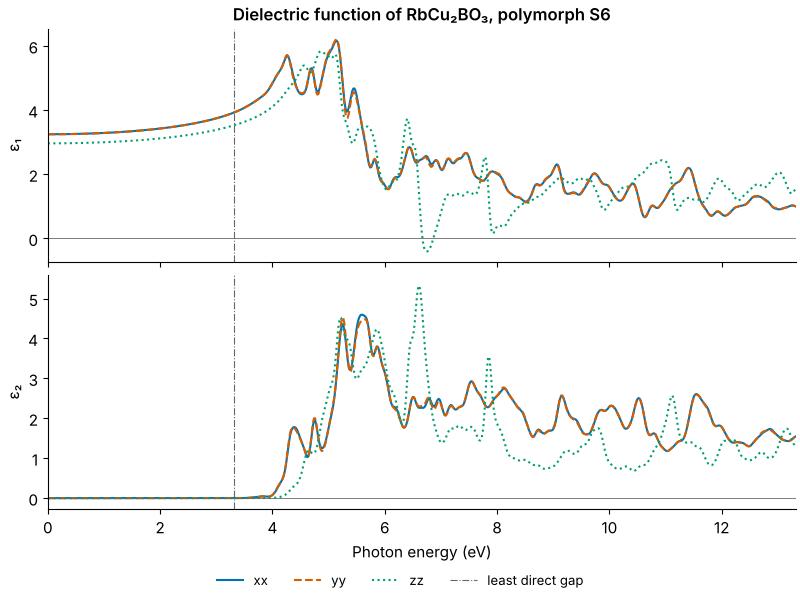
The real (top) and imaginary (bottom) diagonal parts of the dielectric tensor from independent transitions in r²SCAN+rVV10, moved up by 1.17 eV to HSE06's gap, smoothed by 0.05 eV.

The table gives the tensor that results, in the axes above, each value as a mean over 0.02 eV. The complex index is n + ik = √ε, the absorption coefficient is α = 4πk/λ, and the reflectance face on is |(√ε − 1)/(√ε + 1)|². In the table n, k and α are those of the mean of the tensor's diagonal, and R is the mean over its three principal polarisations.

| Energy (eV) | ε₁ xx | ε₁ yy | ε₁ zz | ε₁ xz | ε₂ xx | ε₂ yy | ε₂ zz | ε₂ xz | n | k | α (1/µm) | R (%) |
| --- | --- | --- | --- | --- | --- | --- | --- | --- | --- | --- | --- | --- |
| 0.0 | 3.25 | 3.25 | 2.96 | 0.00 | 0.00 | 0.00 | 0.00 | 0.00 | 1.776 | 0.000 | 0.00 | 7.8 |
| 0.5 | 3.26 | 3.26 | 2.97 | 0.00 | 0.00 | 0.00 | 0.00 | 0.00 | 1.778 | 0.000 | 0.00 | 7.8 |
| 1.0 | 3.29 | 3.29 | 3.00 | 0.00 | 0.00 | 0.00 | 0.00 | 0.00 | 1.787 | 0.000 | 0.00 | 8.0 |
| 1.5 | 3.34 | 3.34 | 3.05 | 0.00 | 0.00 | 0.00 | 0.00 | 0.00 | 1.801 | 0.000 | 0.00 | 8.2 |
| 2.0 | 3.43 | 3.43 | 3.12 | 0.00 | 0.00 | 0.00 | 0.00 | 0.00 | 1.823 | 0.000 | 0.00 | 8.5 |
| 2.4 | 3.52 | 3.52 | 3.20 | 0.00 | 0.00 | 0.00 | 0.00 | 0.00 | 1.848 | 0.000 | 0.00 | 8.9 |
| 2.5 | 3.55 | 3.55 | 3.23 | 0.00 | 0.00 | 0.00 | 0.00 | 0.00 | 1.856 | 0.000 | 0.00 | 9.0 |
| 2.6 | 3.58 | 3.58 | 3.25 | 0.00 | 0.00 | 0.00 | 0.00 | 0.00 | 1.864 | 0.000 | 0.00 | 9.1 |
| 2.7 | 3.62 | 3.62 | 3.28 | 0.00 | 0.00 | 0.00 | 0.00 | 0.00 | 1.872 | 0.000 | 0.00 | 9.2 |
| 2.8 | 3.66 | 3.66 | 3.31 | 0.00 | 0.00 | 0.00 | 0.00 | 0.00 | 1.882 | 0.000 | 0.00 | 9.4 |
| 2.9 | 3.70 | 3.70 | 3.35 | 0.00 | 0.00 | 0.00 | 0.00 | 0.00 | 1.892 | 0.000 | 0.00 | 9.5 |
| 3.0 | 3.74 | 3.74 | 3.38 | 0.00 | 0.00 | 0.00 | 0.00 | 0.00 | 1.904 | 0.000 | 0.00 | 9.7 |
| 3.1 | 3.79 | 3.79 | 3.42 | 0.00 | 0.00 | 0.00 | 0.00 | 0.00 | 1.916 | 0.000 | 0.00 | 9.9 |
| 3.2 | 3.85 | 3.85 | 3.47 | 0.00 | 0.00 | 0.00 | 0.00 | 0.00 | 1.930 | 0.000 | 0.00 | 10.1 |
| 3.3 | 3.91 | 3.91 | 3.52 | 0.00 | 0.00 | 0.00 | 0.00 | 0.00 | 1.945 | 0.000 | 0.00 | 10.3 |
| 3.4 | 3.99 | 3.99 | 3.57 | 0.00 | 0.00 | 0.00 | 0.00 | 0.00 | 1.962 | 0.000 | 0.00 | 10.5 |
| 3.5 | 4.07 | 4.07 | 3.63 | 0.00 | 0.00 | 0.00 | 0.00 | 0.00 | 1.981 | 0.000 | 0.00 | 10.8 |
| 3.6 | 4.17 | 4.17 | 3.70 | 0.00 | 0.01 | 0.01 | 0.00 | 0.00 | 2.004 | 0.001 | 0.05 | 11.2 |
| 3.7 | 4.28 | 4.28 | 3.78 | 0.00 | 0.02 | 0.02 | 0.00 | 0.00 | 2.028 | 0.004 | 0.15 | 11.5 |
| 3.8 | 4.41 | 4.42 | 3.87 | 0.00 | 0.04 | 0.04 | 0.00 | 0.00 | 2.057 | 0.007 | 0.26 | 11.9 |
| 3.9 | 4.55 | 4.55 | 3.97 | 0.00 | 0.03 | 0.03 | 0.00 | 0.00 | 2.087 | 0.005 | 0.18 | 12.4 |
| 4.0 | 4.82 | 4.83 | 4.10 | 0.00 | 0.05 | 0.05 | 0.00 | 0.00 | 2.141 | 0.007 | 0.30 | 13.2 |
| 4.1 | 5.16 | 5.17 | 4.26 | 0.00 | 0.28 | 0.31 | 0.02 | 0.00 | 2.206 | 0.046 | 1.92 | 14.1 |
| 4.2 | 5.36 | 5.33 | 4.47 | 0.00 | 0.47 | 0.41 | 0.05 | 0.00 | 2.248 | 0.069 | 2.95 | 14.8 |
| 4.3 | 5.92 | 5.95 | 4.71 | 0.00 | 1.97 | 2.12 | 0.17 | 0.00 | 2.370 | 0.299 | 13.02 | 17.3 |
| 4.4 | 5.03 | 4.96 | 4.92 | 0.00 | 1.89 | 1.75 | 0.36 | 0.00 | 2.249 | 0.296 | 13.22 | 15.7 |
| 4.5 | 4.52 | 4.56 | 5.35 | 0.01 | 1.30 | 1.31 | 0.47 | 0.01 | 2.205 | 0.233 | 10.65 | 14.7 |
| 4.6 | 4.33 | 4.35 | 5.49 | -0.01 | 1.06 | 1.09 | 1.22 | 0.00 | 2.189 | 0.257 | 11.97 | 14.4 |
| 4.7 | 6.13 | 6.14 | 5.12 | 0.00 | 1.54 | 1.57 | 0.97 | 0.00 | 2.424 | 0.280 | 13.34 | 17.8 |
| 4.8 | 3.98 | 3.82 | 5.69 | 0.00 | 1.14 | 1.11 | 1.20 | -0.02 | 2.138 | 0.269 | 13.09 | 13.7 |
| 4.9 | 5.07 | 5.10 | 5.56 | 0.01 | 1.21 | 1.13 | 2.17 | 0.01 | 2.312 | 0.325 | 16.16 | 16.5 |
| 5.0 | 5.90 | 5.95 | 5.89 | 0.01 | 1.83 | 1.83 | 2.66 | 0.00 | 2.469 | 0.426 | 21.60 | 19.2 |
| 5.1 | 6.10 | 6.08 | 5.81 | -0.01 | 2.24 | 2.31 | 2.76 | 0.01 | 2.497 | 0.488 | 25.21 | 19.9 |
| 5.2 | 6.12 | 6.21 | 4.67 | -0.01 | 3.96 | 4.07 | 5.84 | -0.01 | 2.547 | 0.907 | 47.83 | 24.3 |
| 5.3 | 3.28 | 3.07 | 3.92 | 0.01 | 3.96 | 4.21 | 3.66 | 0.00 | 2.079 | 0.948 | 50.94 | 20.0 |
| 5.4 | 4.56 | 4.64 | 2.55 | 0.00 | 2.92 | 2.61 | 3.81 | 0.01 | 2.112 | 0.737 | 40.35 | 18.1 |
| 5.5 | 4.61 | 4.40 | 3.36 | 0.00 | 5.01 | 4.86 | 2.81 | 0.02 | 2.239 | 0.943 | 52.59 | 21.0 |
| 5.6 | 3.23 | 3.30 | 3.14 | -0.03 | 5.41 | 5.19 | 3.43 | -0.02 | 2.110 | 1.109 | 62.92 | 22.4 |
| 5.7 | 2.44 | 2.45 | 3.57 | -0.04 | 5.21 | 5.25 | 3.49 | -0.04 | 2.032 | 1.144 | 66.10 | 22.8 |
| 5.8 | 2.71 | 2.75 | 3.29 | 0.01 | 2.78 | 2.79 | 3.87 | 0.01 | 1.898 | 0.829 | 48.72 | 16.3 |
| 5.9 | 1.42 | 1.48 | 1.91 | 0.04 | 3.49 | 3.49 | 4.09 | 0.02 | 1.677 | 1.101 | 65.81 | 19.9 |
| 6.0 | 1.69 | 1.67 | 1.45 | -0.01 | 3.38 | 3.41 | 3.58 | 0.02 | 1.645 | 1.050 | 63.88 | 18.8 |
| 6.1 | 1.43 | 1.49 | 1.69 | 0.01 | 2.16 | 2.16 | 2.52 | -0.02 | 1.463 | 0.779 | 48.17 | 12.3 |
| 6.2 | 1.91 | 1.99 | 1.51 | 0.00 | 2.47 | 2.34 | 2.48 | 0.03 | 1.553 | 0.782 | 49.13 | 12.9 |
| 6.3 | 1.97 | 2.00 | 2.39 | -0.01 | 1.78 | 1.78 | 1.75 | 0.00 | 1.563 | 0.567 | 36.19 | 9.3 |
| 6.4 | 2.80 | 2.83 | 4.39 | 0.00 | 1.78 | 1.78 | 1.99 | -0.01 | 1.891 | 0.488 | 31.69 | 12.0 |
| 6.5 | 2.70 | 2.70 | 2.45 | 0.02 | 3.09 | 3.03 | 2.66 | 0.01 | 1.809 | 0.809 | 53.32 | 15.3 |
| 6.6 | 2.70 | 2.72 | 1.97 | 0.02 | 2.02 | 2.08 | 5.38 | 0.01 | 1.799 | 0.878 | 58.72 | 16.4 |
| 6.7 | 2.31 | 2.33 | -0.45 | -0.03 | 2.09 | 2.12 | 3.62 | 0.00 | 1.476 | 0.885 | 60.09 | 17.3 |
| 6.8 | 1.90 | 1.69 | -0.54 | 0.00 | 2.96 | 2.75 | 2.57 | 0.02 | 1.407 | 0.980 | 67.56 | 19.5 |
| 6.9 | 2.66 | 2.63 | 0.24 | 0.01 | 2.04 | 1.95 | 1.73 | -0.01 | 1.499 | 0.636 | 44.47 | 12.7 |
| 7.0 | 1.81 | 1.86 | 0.78 | -0.01 | 2.45 | 2.46 | 1.34 | 0.00 | 1.421 | 0.733 | 52.02 | 11.4 |
| 7.1 | 2.62 | 2.62 | 1.29 | 0.01 | 1.87 | 1.83 | 1.56 | 0.01 | 1.577 | 0.556 | 39.98 | 9.6 |
| 7.2 | 2.09 | 2.13 | 1.13 | -0.01 | 2.42 | 2.39 | 1.67 | 0.00 | 1.515 | 0.714 | 52.11 | 11.5 |
| 7.3 | 2.73 | 2.74 | 1.48 | 0.00 | 2.35 | 2.34 | 1.92 | 0.00 | 1.661 | 0.664 | 49.10 | 11.9 |
| 7.4 | 2.63 | 2.67 | 1.30 | 0.00 | 2.13 | 2.15 | 1.66 | 0.00 | 1.606 | 0.616 | 46.23 | 10.7 |
| 7.5 | 2.71 | 2.68 | 1.46 | -0.01 | 2.86 | 2.83 | 1.81 | 0.00 | 1.683 | 0.742 | 56.43 | 13.1 |
| 7.6 | 1.91 | 1.91 | 1.28 | 0.00 | 2.80 | 2.80 | 1.96 | 0.01 | 1.539 | 0.818 | 63.01 | 13.5 |
| 7.7 | 1.92 | 1.95 | 1.72 | -0.01 | 2.95 | 2.94 | 1.41 | 0.00 | 1.570 | 0.775 | 60.49 | 12.7 |
| 7.8 | 1.83 | 1.82 | 3.32 | -0.03 | 2.25 | 2.20 | 1.25 | 0.00 | 1.632 | 0.583 | 46.05 | 11.2 |
| 7.9 | 2.15 | 2.16 | -0.11 | 0.02 | 2.28 | 2.29 | 1.83 | 0.00 | 1.405 | 0.758 | 60.73 | 14.9 |
| 8.0 | 2.12 | 2.16 | 0.36 | 0.00 | 2.40 | 2.38 | 1.78 | 0.01 | 1.454 | 0.752 | 61.00 | 13.3 |
| 8.1 | 1.98 | 1.88 | 0.28 | -0.01 | 3.08 | 3.15 | 1.66 | -0.02 | 1.475 | 0.892 | 73.22 | 16.0 |
| 8.2 | 1.32 | 1.35 | 0.57 | 0.01 | 2.49 | 2.54 | 1.03 | 0.00 | 1.298 | 0.779 | 64.77 | 12.0 |
| 8.3 | 1.32 | 1.31 | 0.86 | 0.01 | 2.51 | 2.50 | 1.09 | 0.01 | 1.324 | 0.768 | 64.58 | 11.4 |
| 8.4 | 1.30 | 1.32 | 1.04 | 0.00 | 2.28 | 2.32 | 0.91 | 0.00 | 1.308 | 0.702 | 59.78 | 9.9 |
| 8.5 | 1.01 | 0.98 | 1.10 | 0.00 | 1.93 | 1.97 | 0.94 | -0.01 | 1.214 | 0.666 | 57.37 | 9.1 |
| 8.6 | 1.19 | 1.16 | 1.10 | 0.01 | 1.63 | 1.63 | 0.85 | 0.00 | 1.213 | 0.566 | 49.33 | 7.0 |
| 8.7 | 2.02 | 2.03 | 1.35 | 0.00 | 1.98 | 1.96 | 0.89 | -0.01 | 1.452 | 0.555 | 48.91 | 8.0 |
| 8.8 | 1.62 | 1.68 | 1.37 | 0.00 | 1.57 | 1.50 | 0.74 | 0.00 | 1.335 | 0.476 | 42.44 | 6.0 |
| 8.9 | 2.02 | 2.00 | 1.61 | 0.00 | 1.74 | 1.75 | 0.79 | 0.01 | 1.455 | 0.490 | 44.23 | 7.1 |
| 9.0 | 2.02 | 2.04 | 1.71 | 0.00 | 1.61 | 1.66 | 0.77 | 0.00 | 1.461 | 0.461 | 42.02 | 6.8 |
| 9.1 | 2.55 | 2.53 | 1.94 | 0.00 | 2.41 | 2.45 | 0.93 | 0.00 | 1.639 | 0.589 | 54.30 | 10.2 |
| 9.2 | 1.23 | 1.18 | 1.87 | 0.00 | 2.40 | 2.33 | 1.18 | 0.00 | 1.389 | 0.709 | 66.13 | 11.0 |
| 9.3 | 1.40 | 1.39 | 1.70 | 0.00 | 1.95 | 1.97 | 1.17 | 0.00 | 1.371 | 0.619 | 58.35 | 8.9 |
| 9.4 | 1.46 | 1.44 | 1.80 | 0.00 | 2.02 | 2.01 | 1.07 | 0.00 | 1.393 | 0.610 | 58.12 | 8.9 |
| 9.5 | 1.45 | 1.48 | 1.94 | 0.00 | 1.63 | 1.63 | 1.41 | 0.00 | 1.393 | 0.559 | 53.86 | 7.9 |
| 9.6 | 1.68 | 1.71 | 1.78 | 0.01 | 1.64 | 1.66 | 1.27 | 0.00 | 1.419 | 0.537 | 52.24 | 7.6 |
| 9.7 | 2.13 | 2.13 | 1.61 | 0.00 | 1.73 | 1.75 | 1.92 | 0.00 | 1.521 | 0.593 | 58.31 | 9.4 |
| 9.8 | 1.88 | 1.87 | 1.54 | 0.01 | 2.28 | 2.28 | 2.03 | 0.04 | 1.514 | 0.726 | 72.14 | 11.6 |
| 9.9 | 1.59 | 1.57 | 0.71 | -0.01 | 2.14 | 2.12 | 1.27 | 0.00 | 1.329 | 0.693 | 69.49 | 10.3 |
| 10.0 | 1.67 | 1.64 | 1.15 | 0.00 | 2.42 | 2.47 | 0.91 | 0.00 | 1.400 | 0.690 | 69.90 | 10.0 |
| 10.1 | 1.31 | 1.31 | 1.31 | 0.00 | 2.35 | 2.31 | 0.76 | 0.00 | 1.332 | 0.679 | 69.52 | 9.7 |
| 10.2 | 1.19 | 1.19 | 1.54 | 0.00 | 1.98 | 1.99 | 0.73 | 0.00 | 1.293 | 0.604 | 62.49 | 8.4 |
| 10.3 | 1.52 | 1.54 | 1.61 | 0.00 | 1.61 | 1.60 | 0.78 | 0.00 | 1.343 | 0.496 | 51.75 | 6.5 |
| 10.4 | 1.67 | 1.66 | 1.64 | 0.00 | 1.70 | 1.72 | 0.67 | 0.01 | 1.380 | 0.494 | 52.06 | 6.8 |
| 10.5 | 1.51 | 1.52 | 2.02 | 0.00 | 2.46 | 2.40 | 0.75 | 0.00 | 1.448 | 0.646 | 68.73 | 10.3 |
| 10.6 | 0.48 | 0.52 | 2.03 | 0.00 | 2.40 | 2.39 | 0.82 | 0.00 | 1.253 | 0.747 | 80.29 | 13.1 |
| 10.7 | 0.87 | 0.89 | 2.30 | 0.00 | 1.48 | 1.49 | 0.86 | 0.00 | 1.267 | 0.504 | 54.68 | 7.8 |
| 10.8 | 1.17 | 1.17 | 2.33 | 0.01 | 1.85 | 1.87 | 1.23 | 0.00 | 1.383 | 0.596 | 65.25 | 9.3 |
| 10.9 | 1.11 | 1.10 | 2.40 | 0.00 | 1.33 | 1.32 | 1.37 | 0.01 | 1.338 | 0.501 | 55.39 | 7.2 |
| 11.0 | 1.21 | 1.21 | 2.35 | 0.00 | 1.15 | 1.13 | 1.86 | 0.00 | 1.358 | 0.509 | 56.75 | 6.9 |
| 11.1 | 1.58 | 1.56 | 2.22 | -0.01 | 1.29 | 1.30 | 2.79 | 0.00 | 1.469 | 0.610 | 68.61 | 8.9 |
| 11.2 | 1.87 | 1.88 | 0.65 | 0.00 | 1.41 | 1.40 | 1.70 | 0.00 | 1.335 | 0.563 | 63.94 | 8.6 |
| 11.3 | 1.86 | 1.86 | 1.22 | 0.00 | 1.38 | 1.39 | 1.37 | 0.00 | 1.378 | 0.502 | 57.48 | 6.9 |
| 11.4 | 2.27 | 2.24 | 1.28 | 0.00 | 1.91 | 1.87 | 1.32 | 0.00 | 1.501 | 0.567 | 65.49 | 8.8 |
| 11.5 | 1.95 | 1.93 | 1.07 | 0.00 | 3.01 | 2.93 | 1.37 | 0.00 | 1.515 | 0.804 | 93.74 | 12.9 |
| 11.6 | 1.20 | 1.20 | 1.30 | 0.00 | 2.61 | 2.64 | 1.40 | 0.00 | 1.373 | 0.807 | 94.89 | 12.5 |
| 11.7 | 0.98 | 0.96 | 1.14 | 0.00 | 2.16 | 2.16 | 1.05 | 0.01 | 1.244 | 0.720 | 85.40 | 10.4 |
| 11.8 | 0.62 | 0.66 | 1.46 | -0.01 | 2.12 | 2.09 | 0.80 | 0.00 | 1.187 | 0.703 | 84.13 | 10.8 |
| 11.9 | 0.90 | 0.90 | 1.84 | -0.01 | 1.74 | 1.73 | 0.98 | 0.00 | 1.251 | 0.594 | 71.59 | 8.7 |
| 12.0 | 0.73 | 0.75 | 1.92 | 0.01 | 1.81 | 1.83 | 1.93 | -0.03 | 1.286 | 0.721 | 87.74 | 11.4 |
| 12.1 | 0.75 | 0.75 | 1.51 | 0.00 | 1.51 | 1.53 | 1.47 | 0.00 | 1.186 | 0.635 | 77.85 | 9.0 |
| 12.2 | 0.95 | 0.96 | 1.52 | 0.00 | 1.32 | 1.33 | 1.57 | 0.00 | 1.215 | 0.578 | 71.53 | 7.5 |
| 12.3 | 0.95 | 0.96 | 1.12 | 0.00 | 1.41 | 1.40 | 1.08 | 0.00 | 1.152 | 0.564 | 70.28 | 6.9 |
| 12.4 | 1.04 | 1.05 | 1.36 | 0.00 | 1.44 | 1.44 | 1.02 | 0.01 | 1.201 | 0.541 | 68.03 | 6.7 |
| 12.5 | 1.21 | 1.21 | 1.50 | -0.01 | 1.28 | 1.27 | 0.96 | 0.00 | 1.237 | 0.472 | 59.79 | 5.5 |
| 12.6 | 1.32 | 1.36 | 1.66 | 0.00 | 1.61 | 1.57 | 1.00 | 0.00 | 1.314 | 0.531 | 67.87 | 7.0 |
| 12.7 | 1.37 | 1.38 | 1.68 | 0.00 | 1.65 | 1.68 | 1.26 | 0.00 | 1.341 | 0.570 | 73.33 | 7.7 |
| 12.8 | 1.21 | 1.16 | 1.59 | 0.00 | 1.68 | 1.72 | 1.01 | 0.00 | 1.283 | 0.572 | 74.24 | 7.7 |
| 12.9 | 0.87 | 0.90 | 1.83 | 0.00 | 1.82 | 1.78 | 1.01 | 0.00 | 1.255 | 0.611 | 79.91 | 9.0 |
| 13.0 | 0.90 | 0.93 | 2.11 | 0.00 | 1.75 | 1.76 | 1.21 | 0.00 | 1.298 | 0.607 | 80.04 | 9.3 |
| 13.1 | 0.95 | 0.94 | 1.92 | 0.01 | 1.50 | 1.50 | 1.74 | 0.00 | 1.283 | 0.615 | 81.64 | 8.7 |
| 13.2 | 0.97 | 0.96 | 1.45 | 0.00 | 1.39 | 1.40 | 1.81 | 0.00 | 1.232 | 0.624 | 83.45 | 8.4 |
| 13.3 | 0.99 | 1.00 | 1.61 | 0.00 | 1.61 | 1.60 | 1.24 | 0.00 | 1.246 | 0.596 | 80.32 | 8.1 |
| 13.5 | 0.92 | 0.92 | 1.46 | 0.00 | 1.14 | 1.14 | 1.72 | 0.00 | 1.190 | 0.562 | 76.88 | 7.0 |
| 14.0 | 1.47 | 1.46 | 1.54 | 0.00 | 1.26 | 1.25 | 1.17 | 0.00 | 1.307 | 0.469 | 66.55 | 5.7 |
| 14.5 | 1.06 | 1.05 | 1.57 | 0.00 | 1.12 | 1.13 | 1.31 | 0.00 | 1.211 | 0.490 | 72.08 | 5.7 |
| 15.0 | 0.77 | 0.80 | 1.31 | 0.00 | 1.73 | 1.71 | 1.28 | 0.00 | 1.184 | 0.665 | 101.05 | 9.4 |
| 15.5 | 0.96 | 0.97 | 1.08 | 0.00 | 1.10 | 1.10 | 1.56 | 0.00 | 1.141 | 0.549 | 86.31 | 6.6 |
| 16.0 | 1.28 | 1.26 | 1.44 | 0.00 | 1.01 | 0.99 | 1.37 | 0.01 | 1.238 | 0.452 | 73.33 | 5.0 |
| 16.5 | 1.18 | 1.20 | 0.94 | -0.01 | 1.56 | 1.59 | 1.68 | -0.01 | 1.236 | 0.652 | 109.01 | 8.9 |
| 17.0 | 1.04 | 1.03 | 0.33 | 0.00 | 1.68 | 1.69 | 1.32 | 0.00 | 1.131 | 0.691 | 118.99 | 10.5 |
| 17.5 | 0.80 | 0.79 | 0.80 | 0.00 | 1.26 | 1.26 | 1.08 | 0.00 | 1.057 | 0.568 | 100.72 | 7.2 |
| 18.0 | 1.01 | 1.00 | 0.99 | 0.00 | 0.99 | 1.01 | 1.20 | 0.00 | 1.110 | 0.481 | 87.77 | 5.2 |
| 18.5 | 1.43 | 1.42 | 0.88 | 0.00 | 1.05 | 1.05 | 0.79 | 0.00 | 1.187 | 0.406 | 76.13 | 4.3 |
| 19.0 | 1.19 | 1.17 | 0.67 | -0.01 | 1.33 | 1.33 | 1.04 | 0.01 | 1.140 | 0.539 | 103.83 | 6.7 |
| 19.5 | 1.21 | 1.21 | 0.97 | 0.01 | 1.63 | 1.63 | 1.34 | 0.01 | 1.232 | 0.622 | 122.90 | 8.2 |
| 20.0 | 0.70 | 0.83 | 0.61 | 0.01 | 1.92 | 1.95 | 1.24 | 0.00 | 1.132 | 0.753 | 152.70 | 11.4 |
| 20.5 | 0.93 | 1.03 | 0.99 | 0.00 | 1.66 | 1.68 | 1.01 | 0.00 | 1.170 | 0.621 | 128.95 | 8.1 |
| 21.0 | 0.99 | 0.99 | 0.87 | 0.01 | 1.95 | 1.97 | 1.13 | 0.00 | 1.201 | 0.700 | 149.09 | 9.9 |
| 21.5 | 0.00 | 0.00 | 0.59 | 0.00 | 1.64 | 1.64 | 1.07 | 0.00 | 0.911 | 0.795 | 173.24 | 15.0 |
| 22.0 | 0.27 | 0.26 | 0.71 | 0.00 | 1.51 | 1.53 | 1.45 | 0.01 | 0.992 | 0.756 | 168.52 | 12.9 |
| 22.5 | -0.04 | -0.05 | 0.06 | 0.00 | 1.07 | 1.07 | 0.93 | 0.00 | 0.713 | 0.721 | 164.34 | 17.4 |
| 23.0 | 0.00 | 0.01 | 0.74 | 0.00 | 1.32 | 1.32 | 0.90 | 0.00 | 0.854 | 0.691 | 161.02 | 13.4 |
| 23.5 | 0.14 | 0.15 | 0.23 | 0.00 | 1.02 | 1.01 | 1.21 | 0.00 | 0.796 | 0.678 | 161.45 | 13.7 |
| 24.0 | 0.04 | 0.05 | 0.50 | 0.00 | 1.12 | 1.13 | 1.36 | 0.00 | 0.842 | 0.714 | 173.76 | 14.4 |
| 24.5 | 0.10 | 0.11 | 0.27 | 0.00 | 0.87 | 0.88 | 0.85 | 0.00 | 0.722 | 0.601 | 149.12 | 13.3 |
| 25.0 | 0.06 | 0.05 | 0.43 | 0.00 | 0.81 | 0.81 | 0.90 | 0.01 | 0.721 | 0.585 | 148.12 | 13.4 |

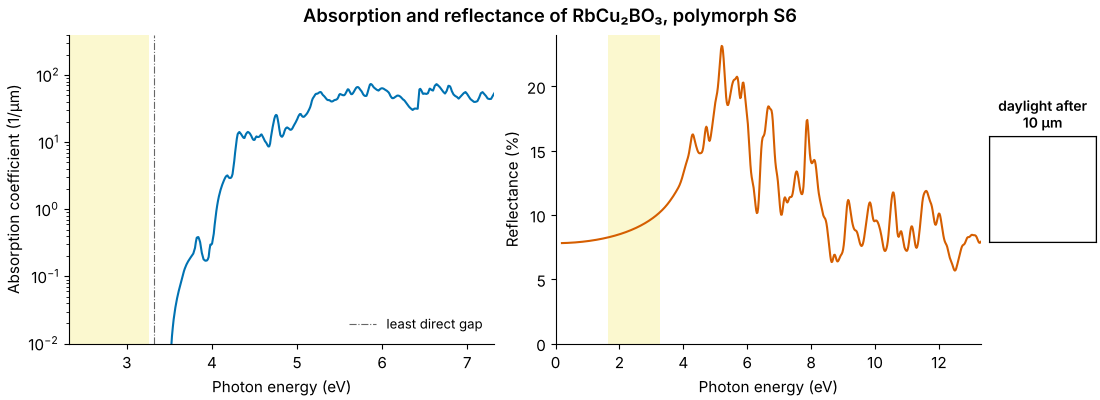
The absorption coefficient of the mean permittivity (left), and the reflectance face on as a mean over polarisations, smoothed by 0.05 eV (middle), moved up by 1.17 eV to HSE06's gap. Yellow marks the visible range. The square is the colour of daylight after 10 µm of the crystal, with no loss to reflection.

Daylight that has passed 10 µm of the crystal has the CIELAB coordinates L* 100, a* 0, b* 0, which is colourless. With no shift it has L* 97, a* -14, b* 77, which is yellow. Daylight and the eye are the CIE's standards, D65 and the observer of 1931. Excitons, which are left out, absorb below the gap, and so could colour it.

These are the most prominent peaks of the mean ε₂ between bands below 13 eV, after smoothing by 0.1 eV. The shares are those of the transitions within 0.25 eV of each, by the shells on which they start and end.

| Energy (eV) | ε₂ | Largest shares |
| --- | --- | --- |
| 5.64 | 4.00 | Cu d → Cu p 23%, Cu d → Cu d 18% and Cu d → O p 15% |
| 6.60 | 3.07 | Cu d → Cu d 17%, Cu d → Cu p 17% and Cu d → O p 15% |
| 7.88 | 2.47 | Cu d → O p 14%, Cu d → Cu p 12% and Cu d → Rb d 11% |
| 9.20 | 1.89 | O p → Cu d 16%, Cu d → Rb d 9% and O p → O p 8% |
| 9.84 | 1.92 | Cu d → Rb d 11%, O p → Cu d 10% and O p → O p 9% |
| 11.56 | 2.05 | O p → O p 12%, Cu d → Rb d 12% and O p → Rb d 10% |

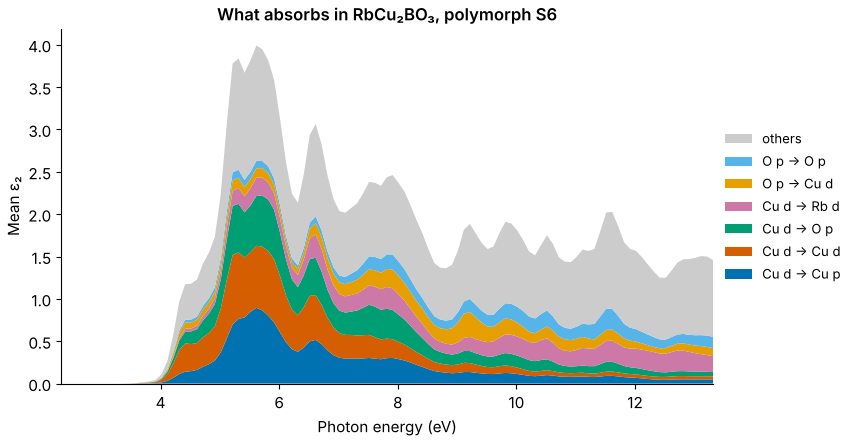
The mean ε₂, moved up by 1.17 eV to HSE06's gap, smoothed by 0.1 eV and split by the shells on which its transitions start and end. The shares are those at the coarser mesh's points, by the states' weights in the atoms' spheres.

#### Energy loss and films

A fast electron loses energy in proportion to −Im(1/ε), which peaks at a plasmon, where ε₁ passes through zero. A peak at which ε₁ stays far from zero comes from transitions between bands, and the main plasmon can lie above the range shown. Local fields, which are left out, move such peaks, and transitions above 30 eV count here only by their static part. The curve is highest near the end of its range, and isn't reliable there, since local fields can damp such a rise strongly and the calculated bands are running out.

A free-standing film of thickness d passes the share |(1 − r²) e^(iδ) / (1 − r² e^(2iδ))|² of the light, with r = (√ε − 1)/(√ε + 1) and δ = 2π √ε d/λ. The table gives it in %, for the mean permittivity.

| Wavelength (nm) | 50 nm | 200 nm | 1000 nm |
| --- | --- | --- | --- |
| 193 | 11.5 | 0.0 | 0.0 |
| 248 | 26.1 | 0.9 | 0.0 |
| 355 | 65.5 | 80.7 | 89.5 |
| 405 | 67.7 | 94.5 | 68.4 |
| 486 | 72.5 | 69.8 | 74.4 |
| 589 | 78.0 | 83.7 | 86.6 |
| 656 | 81.0 | 95.7 | 71.7 |
| 1064 | 91.2 | 78.3 | 76.0 |
| 1550 | 95.5 | 73.1 | 80.4 |
| 2500 | 98.2 | 81.7 | 74.2 |

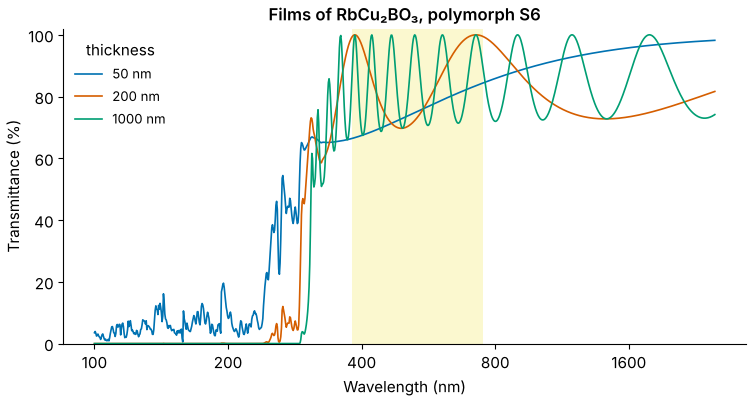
The transmittance of free-standing films of fine grains, with their interference fringes, moved up by 1.17 eV to HSE06's gap. Yellow marks the visible range.

#### Refractive index

Under the gap the principal indices are the roots of the tensor's eigenvalues, and the birefringence is the greatest less the least. The lattice's part, which lowers the index in the infrared, is left out.

| Wavelength (nm) | Least | Middle | Greatest | Mean | Birefringence |
| --- | --- | --- | --- | --- | --- |
| 405 | 1.846 | 1.943 | 1.943 | 1.910 | 0.097 |
| 486 | 1.800 | 1.889 | 1.889 | 1.859 | 0.089 |
| 589 | 1.771 | 1.857 | 1.857 | 1.829 | 0.086 |
| 656 | 1.761 | 1.845 | 1.845 | 1.817 | 0.085 |
| 1064 | 1.736 | 1.817 | 1.818 | 1.790 | 0.082 |
| 1550 | 1.728 | 1.809 | 1.809 | 1.782 | 0.081 |
| 2500 | 1.724 | 1.805 | 1.805 | 1.778 | 0.081 |
| 5000 | 1.722 | 1.802 | 1.803 | 1.776 | 0.081 |

The Abbe number is (n₅₈₉ − 1)/(n₄₈₆ − n₆₅₆) = 0.8285/0.04207 = 20. Infrared phonons and excitons, which are missing, would both lower it.

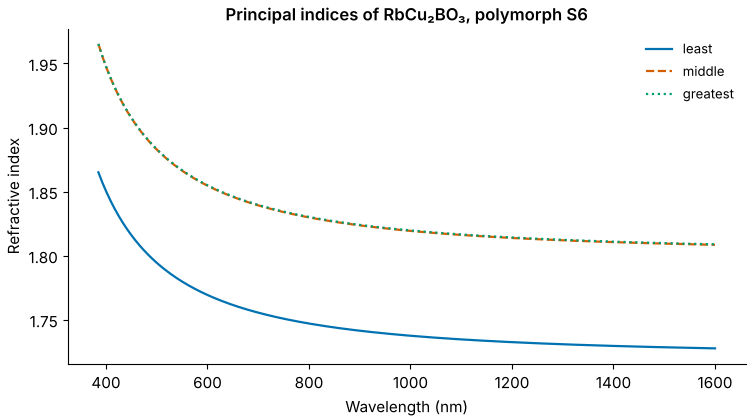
The three principal refractive indices where the crystal doesn't absorb by direct transitions, moved up by 1.17 eV to HSE06's gap. The lattice's part is left out.

Up to 2.49 eV the mean permittivity fits Sellmeier's form n² = 1.9304 + 1.2225 λ²/(λ² − 0.04714), with λ in µm, and misses by 6.2e-05 as a root mean square. From it come the group index, n − λ dn/dλ, and the dispersion of the group velocity, λ³/(2πc²) d²n/dλ². The lattice's part, which turns the dispersion negative in the infrared, is left out.

| Wavelength (nm) | Index | Group index | Dispersion (fs²/mm) |
| --- | --- | --- | --- |
| 589 | 1.829 | 1.951 | 452 |
| 656 | 1.818 | 1.910 | 371 |
| 1064 | 1.791 | 1.821 | 184 |
| 1550 | 1.783 | 1.797 | 118 |
| 2500 | 1.778 | 1.784 | 71 |

#### Excitons

The gap is indirect, so this is the exciton between the two band edges, and not the one that light makes directly. The band structure's run gave the edges' curvatures along x, y and z, as inverse masses in units of the free electron's: 0.724, 0.724, 0.346 for holes and 0.661, 0.661, 0.399 for electrons. Their means are 0.598 and 0.574, so the reduced mass is μ = 1/(0.598 + 0.574) = 0.853. With the electronic permittivity ε = 3.15, the hydrogen model binds an exciton by 13.606 eV × μ/ε² = 1168 meV, at a radius of 0.529 Å × ε/μ = 2.0 Å. That radius is under 8 Å, the least at which the model is trusted here, so the number only says that the exciton is tightly bound.

#### As a solar absorber

A film of thickness d with a mirror behind it absorbs the share 1 − exp(−2αd) of each energy in the standard spectrum AM1.5G (ASTM G173, 1000 W/m²), which gives its short-circuit current J. Its dark current is taken as the emission of a perfect absorber with its gap of 3.2286 eV, without spin–orbit coupling, at 300 K: J₀ = 2πq (kT)³ (x² + 2x + 2) exp(−x)/(h³c²) = 2.51e-48 mA/cm², with q the electron's charge and x the gap over kT. So a weak edge lowers the current, and isn't allowed to raise the open-circuit voltage, V = kT ln(J/J₀ + 1)/q. The efficiency is the greatest power on the diode's curve, J × V × the fill factor, over the sunlight's. All the sunlight above the gap would give 1.0 mA/cm² and 2.7%, which is Shockley and Queisser's limit. Defects, reflection and transport are left out.

| Thickness (nm) | J (mA/cm²) | Share of the light above the gap (%) | V (V) | Fill factor | Efficiency (%) |
| --- | --- | --- | --- | --- | --- |
| 50 | 0.01 | 1 | 2.700 | 0.946 | 0.0 |
| 100 | 0.01 | 1 | 2.718 | 0.947 | 0.0 |
| 200 | 0.02 | 2 | 2.735 | 0.947 | 0.1 |
| 500 | 0.05 | 5 | 2.757 | 0.947 | 0.1 |
| 1000 | 0.09 | 9 | 2.772 | 0.947 | 0.2 |
| 2000 | 0.16 | 16 | 2.786 | 0.948 | 0.4 |
| 5000 | 0.26 | 26 | 2.798 | 0.948 | 0.7 |

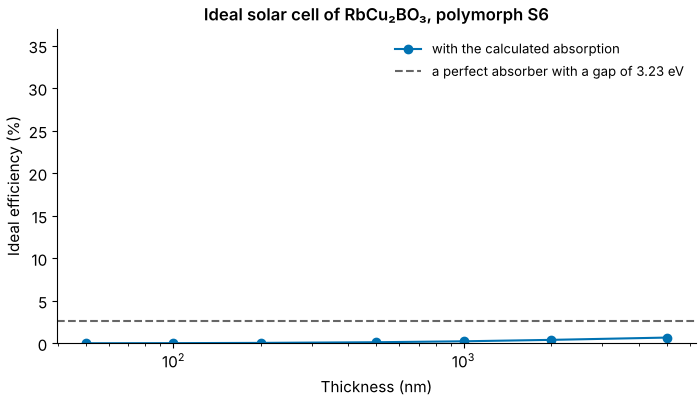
An ideal solar cell's efficiency against the film's thickness, with two passes of the light and a perfect absorber's dark current.

#### Error bars

Each value was found again from the coarser mesh's spectrum, and with the gap raised by its own error bar. Its error bar is the root of the sum of the two changes' squares. That covers the sampling of the Brillouin zone alone. The last column has each value with r²SCAN+rVV10's own gap, and so shows how much it hangs on the functional. Neither covers excitons, local fields or the lattice's motion.

|  | Finer mesh | Coarser mesh | Gap raised by its error bar | ± | With no shift |
| --- | --- | --- | --- | --- | --- |
| Mean electronic permittivity after the shift | 3.153 | 3.131 | 3.152 | 0.021 | 3.518 |
| Least principal permittivity | 2.964 | 2.923 | 2.963 | 0.040 | 3.296 |
| Greatest principal permittivity | 3.248 | 3.238 | 3.247 | 0.011 | 3.629 |
| Mean index at 589 nm | 1.8285 | 1.8220 | 1.8282 | 0.0065 | – |
| Birefringence at 589 nm without local fields | 0.0859 | 0.0960 | 0.0858 | 0.0101 | – |
| Abbe number | 19.7 | 19.7 | 19.7 | 0.0 | – |
| Energy at which absorption first reaches 1 per µm (eV) | 4.055 | 4.065 | 4.058 | 0.011 | 2.910 |
| Absorption 0.5 eV above the least direct gap (1/µm) | 0.38 | 0.33 | 0.36 | 0.05 | 0.26 |
| Absorption 1 eV above the least direct gap (1/µm) | 14.31 | 11.56 | 14.22 | 2.75 | 10.31 |
| Ideal solar efficiency of a 500 nm film (%) | 0.14 | 0.13 | 0.13 | 0.00 | 4.64 |
| Ideal solar efficiency of a 2 µm film (%) | 0.41 | 0.40 | 0.41 | 0.01 | 7.17 |
| Solar limit of a perfect absorber with the same gap (%) | 2.67 | 2.67 | 2.66 | 0.01 | 21.46 |
| Reflectance at 589 nm (%) | 8.58 | 8.49 | 8.58 | 0.09 | 10.90 |

The error bar of HSE06's gaps is the 0.0031 eV between its two meshes, and covers the mesh alone.

#### Limits

The least gap is 0.09 eV under the least direct one, and absorption between the two, which needs a phonon, is left out.

HSE06's own direct gap is as low as 3.23 eV at its few points, so the single shift's 3.32 eV is too high.

The shift rests on HSE06. Another hybrid can give another gap, which the error bars don't cover.

The exciton's radius is too small for the hydrogen model, so its binding is only a rough size.

Local fields differ between the axes, so they can change the birefringence by far more than its error bar here. A self-consistent response to a field includes them, and this spectrum doesn't.

```

mean index at 589 nm: 1.855, not 1.829 (1% more)
local fields are still left out, and the other values, tables and pictures keep the first bands
wall time: 330 s on 16 CPU cores (AMD EPYC)
```

Further known sources of error: the limited number of empty bands.

## Carrier masses of RbCu2BO3 (S6)

The bands are VASP's, in r²SCAN, with a Hubbard U where the polymorph has one.

The values are those of state S6, which stands for the polymorph.

### The bands

The cell, in Å, is the one relaxed in r²SCAN+rVV10, with 21 atoms. Tensors below are in its Cartesian frame, directions in square brackets are the nearest short multiples of its vectors, within 8°, and k-points are fractions of its reciprocal vectors.

```
    0.0024     0.0000    -3.9851
   -9.9894     0.0000    -0.0039
   -4.9947     8.6502    -0.0020
```

The density was found in r²SCAN without spin–orbit coupling, in VASP, with plane waves to 500 eV on a 7×3×3 mesh. rVV10, which serves the forces, is left out.

VASP printed these iterations, with the energy, its change and the residuals:

```
       N       E                     dE             d eps       ncg     rms          rms(c)
DAV:   1    -0.221695371737E+03   -0.22170E+03   -0.42995E+00  5780   0.157E+01    0.986E+00
DAV:   2    -0.221623967644E+03    0.71404E-01   -0.19289E+00  5300   0.161E+01    0.342E+00
DAV:   3    -0.221567313763E+03    0.56654E-01   -0.63476E-01  5700   0.994E+00    0.580E+00
DAV:   4    -0.221560556549E+03    0.67572E-02   -0.11652E-01  6590   0.344E+00    0.763E+00
DAV:   5    -0.221563521633E+03   -0.29651E-02   -0.31410E-02  8320   0.124E+00    0.118E+01
DAV:   6    -0.221558514242E+03    0.50074E-02   -0.29342E-02  7880   0.185E+00    0.132E+00
DAV:   7    -0.221555589342E+03    0.29249E-02   -0.21013E-02  7190   0.203E+00    0.537E+00
DAV:   8    -0.221555711255E+03   -0.12191E-03   -0.47098E-03  5940   0.449E-01    0.542E+00
DAV:   9    -0.221554544994E+03    0.11663E-02   -0.18239E-03  7490   0.479E-01    0.336E+00
DAV:  10    -0.221554025066E+03    0.51993E-03   -0.32592E-03  8190   0.491E-01    0.550E-01
DAV:  11    -0.221554022648E+03    0.24189E-05   -0.38120E-04  5640   0.186E-01    0.549E-01
DAV:  12    -0.221554000684E+03    0.21963E-04   -0.22500E-04  5910   0.121E-01    0.203E-01
DAV:  13    -0.221553991076E+03    0.96086E-05   -0.31590E-05  2970   0.678E-02    0.155E-01
DAV:  14    -0.221553984316E+03    0.67594E-05   -0.45197E-05  3610   0.691E-02    0.115E-01
DAV:  15    -0.221553985451E+03   -0.11350E-05   -0.45284E-05  2820   0.373E-02    0.832E-02
DAV:  16    -0.221553987001E+03   -0.15500E-05   -0.14905E-05  2770   0.275E-02
   1 F= -.22155399E+03 E0= -.22155399E+03  d E =-.254016E-19
```

Transport needs the bands' slopes within a few kT of each edge, which a uniform mesh smooths over where a valley is narrow. So the levels were found on a 10×6×6 mesh. No band bends sharply enough near an edge to need a finer spacing there. The mesh has 110 distinct k-points. 10 valence and 3 conduction bands come within 1.2 eV of the edges, and BoltzTraP2 fitted each by a Fourier series that reaches 96 Å in real space. The density, the levels and the fit took 374 s on 60 CPUs (AMD EPYC).

These are the levels in eV that VASP returned at those k-points, beginning with the nearest to either edge. V1 is the highest valence level and C1 the lowest conduction level.

| k | V3 | V2 | V1 | C1 | C2 | C3 |
| --- | --- | --- | --- | --- | --- | --- |
| (0.5, 0, 0) | 1.2013 | 1.2014 | 1.8614 | 4.0765 | 5.2238 | 5.2281 |
| (0, 0, 0) | 1.2140 | 1.2141 | 1.6039 | 3.9672 | 5.0868 | 5.2618 |
| (0.4, 0, 0) | 1.2036 | 1.2037 | 1.8308 | 4.1167 | 5.2675 | 5.2854 |
| (0.1, 0, 0) | 1.2134 | 1.2135 | 1.6234 | 4.0022 | 5.1454 | 5.2918 |
| (0, 0, 0.167) | 1.1884 | 1.2086 | 1.5673 | 4.0025 | 4.9824 | 5.1975 |
| (0, 0.167, 0) | 1.1884 | 1.2086 | 1.5673 | 4.0025 | 4.9824 | 5.1975 |
| (0.5, 0, 0.167) | 1.1634 | 1.1877 | 1.8224 | 4.1487 | 5.1496 | 5.1819 |
| (0.5, 0.167, 0) | 1.1633 | 1.1878 | 1.8224 | 4.1487 | 5.1494 | 5.1821 |
| (0.4, 0, 0.167) | 1.1684 | 1.1906 | 1.7921 | 4.1848 | 5.1817 | 5.2337 |
| (0.4, 0.167, 0) | 1.1683 | 1.1907 | 1.7921 | 4.1848 | 5.1813 | 5.2340 |
| (0.4, −0.167, 0) | 1.1683 | 1.1907 | 1.7921 | 4.1848 | 5.1816 | 5.2340 |
| (0.1, 0.167, 0) | 1.1869 | 1.2069 | 1.5868 | 4.0388 | 5.0470 | 5.2293 |
| (0.1, 0, 0.167) | 1.1870 | 1.2069 | 1.5868 | 4.0389 | 5.0472 | 5.2293 |
| (0.1, −0.167, 0) | 1.1869 | 1.2069 | 1.5868 | 4.0389 | 5.0472 | 5.2294 |
| (0, 0.333, 0.167) | 1.1482 | 1.1926 | 1.5035 | 4.0563 | 4.8890 | 5.0978 |
| (0, 0.167, 0.333) | 1.1482 | 1.1925 | 1.5035 | 4.0564 | 4.8890 | 5.0978 |
| (0.3, 0, 0) | 1.2080 | 1.2081 | 1.7574 | 4.1384 | 5.3085 | 5.3680 |
| (0, 0, 0.333) | 1.1155 | 1.1987 | 1.4774 | 4.0763 | 4.8600 | 5.0680 |
| (0, 0.333, 0) | 1.1155 | 1.1987 | 1.4774 | 4.0763 | 4.8599 | 5.0681 |
| (0.5, 0.167, 0.333) | 1.1336 | 1.1597 | 1.7519 | 4.2836 | 5.0521 | 5.0659 |
| (0.5, 0.333, 0.167) | 1.1339 | 1.1597 | 1.7519 | 4.2836 | 5.0517 | 5.0663 |
| (0.2, 0, 0) | 1.2114 | 1.2115 | 1.6787 | 4.0807 | 5.2532 | 5.3571 |
| (0.1, 0.333, 0.167) | 1.1453 | 1.1894 | 1.5230 | 4.0970 | 4.9511 | 5.1305 |
| (0.1, 0.167, 0.333) | 1.1454 | 1.1892 | 1.5230 | 4.0971 | 4.9512 | 5.1309 |
| (0.1, −0.333, −0.167) | 1.1454 | 1.1892 | 1.5231 | 4.0971 | 4.9514 | 5.1310 |
| (0.1, −0.167, 0.167) | 1.1453 | 1.1893 | 1.5230 | 4.0971 | 4.9512 | 5.1306 |
| (0.4, 0.167, 0.333) | 1.1144 | 1.1638 | 1.7227 | 4.3116 | 5.0671 | 5.1268 |
| (0.4, 0.333, 0.167) | 1.1140 | 1.1642 | 1.7227 | 4.3116 | 5.0664 | 5.1269 |
| (0.4, −0.333, −0.167) | 1.1143 | 1.1638 | 1.7227 | 4.3117 | 5.0669 | 5.1273 |
| (0.4, −0.167, 0.167) | 1.1141 | 1.1641 | 1.7227 | 4.3117 | 5.0670 | 5.1266 |
| (0.5, 0, 0.333) | 1.1556 | 1.1983 | 1.7219 | 4.3467 | 4.9228 | 5.1130 |
| (0.5, 0.333, 0) | 1.1556 | 1.1986 | 1.7219 | 4.3467 | 4.9227 | 5.1132 |
| (0.3, 0, 0.167) | 1.1766 | 1.1966 | 1.7197 | 4.1944 | 5.2303 | 5.3156 |
| (0.3, 0.167, 0) | 1.1766 | 1.1966 | 1.7197 | 4.1944 | 5.2299 | 5.3156 |
| (0.3, −0.167, 0) | 1.1765 | 1.1966 | 1.7197 | 4.1944 | 5.2303 | 5.3157 |
| (0, 0.167, 0.5) | 1.0856 | 1.1728 | 1.4207 | 4.1093 | 4.8367 | 4.9827 |
| (0, 0.333, 0.5) | 1.0855 | 1.1728 | 1.4206 | 4.1093 | 4.8367 | 4.9828 |
| (0, 0.5, 0.167) | 1.0855 | 1.1727 | 1.4206 | 4.1093 | 4.8367 | 4.9827 |
| (0, 0, 0.5) | 1.0465 | 1.1944 | 1.4159 | 4.1147 | 4.8181 | 4.9980 |
| (0, 0.5, 0) | 1.0465 | 1.1943 | 1.4158 | 4.1147 | 4.8181 | 4.9982 |
| (0.1, 0.333, 0) | 1.1133 | 1.1944 | 1.4970 | 4.1192 | 4.9141 | 5.1115 |
| (0.1, −0.333, 0) | 1.1133 | 1.1944 | 1.4970 | 4.1192 | 4.9143 | 5.1116 |
| (0.1, 0, 0.333) | 1.1133 | 1.1944 | 1.4970 | 4.1193 | 4.9142 | 5.1114 |
| (0, 0.333, −0.333) | 1.1154 | 1.1154 | 1.3897 | 4.1211 | 4.8856 | 4.8856 |
| (0.2, 0, 0.167) | 1.1830 | 1.2024 | 1.6419 | 4.1238 | 5.1745 | 5.2991 |
| (0.2, 0.167, 0) | 1.1829 | 1.2025 | 1.6419 | 4.1238 | 5.1742 | 5.2991 |
| (0.2, −0.167, 0) | 1.1829 | 1.2025 | 1.6419 | 4.1238 | 5.1745 | 5.2992 |
| (0.4, 0, 0.333) | 1.1597 | 1.1653 | 1.6935 | 4.3701 | 4.9563 | 5.1595 |
| (0.4, 0.333, 0) | 1.1597 | 1.1655 | 1.6935 | 4.3701 | 4.9560 | 5.1596 |
| (0.4, −0.333, 0) | 1.1597 | 1.1655 | 1.6935 | 4.3702 | 4.9561 | 5.1597 |
| (0.1, 0.5, 0.167) | 1.0821 | 1.1677 | 1.4399 | 4.1594 | 4.8789 | 5.0237 |
| (0.1, −0.333, 0.167) | 1.0821 | 1.1676 | 1.4399 | 4.1594 | 4.8790 | 5.0237 |
| (0.1, −0.167, 0.333) | 1.0822 | 1.1677 | 1.4399 | 4.1594 | 4.8790 | 5.0237 |
| (0.1, 0.167, 0.5) | 1.0822 | 1.1676 | 1.4400 | 4.1595 | 4.8792 | 5.0240 |
| (0.1, 0.333, 0.5) | 1.0822 | 1.1676 | 1.4400 | 4.1595 | 4.8791 | 5.0241 |
| (0.1, 0.5, −0.333) | 1.0821 | 1.1676 | 1.4400 | 4.1595 | 4.8792 | 5.0242 |
| (0.1, 0, 0.5) | 1.0439 | 1.1889 | 1.4354 | 4.1646 | 4.8538 | 5.0548 |
| (0.1, 0.5, 0) | 1.0438 | 1.1888 | 1.4354 | 4.1646 | 4.8538 | 5.0549 |
| (0.3, 0.167, 0.333) | 1.1273 | 1.1719 | 1.6530 | 4.2955 | 5.1109 | 5.2132 |
| (0.3, −0.333, −0.167) | 1.1272 | 1.1719 | 1.6530 | 4.2956 | 5.1109 | 5.2135 |
| (0.3, 0.333, 0.167) | 1.1270 | 1.1723 | 1.6529 | 4.2954 | 5.1103 | 5.2127 |
| (0.3, −0.167, 0.167) | 1.1271 | 1.1722 | 1.6529 | 4.2955 | 5.1108 | 5.2126 |
| (0.5, 0.167, 0.5) | 1.1200 | 1.2494 | 1.6527 | 4.5199 | 4.8078 | 4.9970 |
| (0.5, 0.333, 0.5) | 1.1200 | 1.2497 | 1.6527 | 4.5199 | 4.8075 | 4.9972 |
| (0.5, 0.5, 0.167) | 1.1201 | 1.2497 | 1.6526 | 4.5198 | 4.8076 | 4.9972 |
| (0.1, −0.333, 0.333) | 1.1109 | 1.1110 | 1.4085 | 4.1764 | 4.9211 | 4.9212 |
| (0.1, 0.333, −0.333) | 1.1109 | 1.1110 | 1.4086 | 4.1765 | 4.9214 | 4.9216 |
| (0.5, 0, 0.5) | 1.1361 | 1.2975 | 1.6459 | 4.6012 | 4.6519 | 5.0845 |
| (0.5, 0.5, 0) | 1.1361 | 1.2979 | 1.6459 | 4.6014 | 4.6515 | 5.0848 |
| (0.2, 0.167, 0.333) | 1.1380 | 1.1813 | 1.5775 | 4.1975 | 5.0709 | 5.1998 |
| (0.2, 0.333, 0.167) | 1.1377 | 1.1816 | 1.5774 | 4.1975 | 5.0704 | 5.1991 |
| (0.2, −0.333, −0.167) | 1.1379 | 1.1813 | 1.5775 | 4.1975 | 5.0710 | 5.2001 |
| (0.2, −0.167, 0.167) | 1.1378 | 1.1815 | 1.5774 | 4.1975 | 5.0708 | 5.1992 |
| (0.4, 0.167, 0.5) | 1.1251 | 1.2117 | 1.6267 | 4.5259 | 4.8482 | 5.0432 |
| (0.4, 0.333, 0.5) | 1.1251 | 1.2121 | 1.6266 | 4.5259 | 4.8479 | 5.0435 |
| (0.4, 0.5, 0.167) | 1.1252 | 1.2118 | 1.6266 | 4.5258 | 4.8477 | 5.0431 |
| (0.4, 0.5, −0.333) | 1.1251 | 1.2122 | 1.6266 | 4.5260 | 4.8479 | 5.0436 |
| (0.4, −0.333, 0.167) | 1.1252 | 1.2117 | 1.6266 | 4.5258 | 4.8478 | 5.0431 |
| (0.4, −0.167, 0.333) | 1.1252 | 1.2114 | 1.6266 | 4.5258 | 4.8480 | 5.0430 |
| (0.3, 0, 0.333) | 1.1091 | 1.1711 | 1.6254 | 4.3388 | 5.0224 | 5.2434 |
| (0.3, −0.333, 0) | 1.1092 | 1.1711 | 1.6254 | 4.3389 | 5.0223 | 5.2434 |
| (0.3, 0.333, 0) | 1.1092 | 1.1711 | 1.6253 | 4.3388 | 5.0221 | 5.2434 |
| (0.4, 0, 0.5) | 1.1413 | 1.2579 | 1.6206 | 4.5679 | 4.7379 | 5.1297 |
| (0.4, 0.5, 0) | 1.1413 | 1.2583 | 1.6205 | 4.5681 | 4.7375 | 5.1299 |
| (0.5, 0.333, −0.333) | 1.2100 | 1.2105 | 1.6118 | 4.7279 | 4.7805 | 4.7811 |
| (0.2, 0, 0.333) | 1.1078 | 1.1838 | 1.5511 | 4.2271 | 5.0092 | 5.2140 |
| (0.2, 0.333, 0) | 1.1079 | 1.1838 | 1.5510 | 4.2271 | 5.0090 | 5.2141 |
| (0.2, −0.333, 0) | 1.1078 | 1.1838 | 1.5511 | 4.2271 | 5.0092 | 5.2141 |
| (0.4, 0.333, −0.333) | 1.1723 | 1.1728 | 1.5876 | 4.6618 | 4.8571 | 4.8576 |
| (0.4, −0.333, 0.333) | 1.1718 | 1.1722 | 1.5876 | 4.6615 | 4.8569 | 4.8574 |
| (0.3, 0.167, 0.5) | 1.1200 | 1.1446 | 1.5634 | 4.4413 | 4.9419 | 5.1273 |
| (0.3, 0.5, −0.333) | 1.1203 | 1.1447 | 1.5634 | 4.4414 | 4.9417 | 5.1276 |
| (0.3, 0.333, 0.5) | 1.1203 | 1.1447 | 1.5633 | 4.4413 | 4.9417 | 5.1276 |
| (0.3, −0.333, 0.167) | 1.1202 | 1.1443 | 1.5633 | 4.4412 | 4.9415 | 5.1267 |
| (0.3, −0.167, 0.333) | 1.1200 | 1.1442 | 1.5633 | 4.4411 | 4.9416 | 5.1268 |
| (0.3, 0.5, 0.167) | 1.1204 | 1.1443 | 1.5632 | 4.4411 | 4.9414 | 5.1268 |
| (0.3, 0, 0.5) | 1.1473 | 1.1764 | 1.5584 | 4.4518 | 4.8791 | 5.2153 |
| (0.3, 0.5, 0) | 1.1474 | 1.1766 | 1.5583 | 4.4519 | 4.8790 | 5.2153 |
| (0.2, 0.5, 0.167) | 1.0751 | 1.1553 | 1.4926 | 4.2891 | 4.9509 | 5.1086 |
| (0.2, −0.333, 0.167) | 1.0750 | 1.1553 | 1.4926 | 4.2891 | 4.9511 | 5.1086 |
| (0.2, −0.167, 0.333) | 1.0750 | 1.1553 | 1.4926 | 4.2891 | 4.9510 | 5.1088 |
| (0.2, 0.167, 0.5) | 1.0751 | 1.1553 | 1.4927 | 4.2893 | 4.9514 | 5.1093 |
| (0.2, 0.333, 0.5) | 1.0752 | 1.1553 | 1.4927 | 4.2893 | 4.9513 | 5.1095 |
| (0.2, 0.5, −0.333) | 1.0750 | 1.1553 | 1.4927 | 4.2893 | 4.9513 | 5.1096 |
| (0.2, 0, 0.5) | 1.0777 | 1.1756 | 1.4882 | 4.2943 | 4.9104 | 5.1808 |
| (0.2, 0.5, 0) | 1.0782 | 1.1756 | 1.4882 | 4.2943 | 4.9104 | 5.1809 |
| (0.3, 0.333, −0.333) | 1.1014 | 1.1017 | 1.5279 | 4.5049 | 4.9757 | 4.9760 |
| (0.3, −0.333, 0.333) | 1.1004 | 1.1006 | 1.5278 | 4.5046 | 4.9752 | 4.9754 |
| (0.2, −0.333, 0.333) | 1.1004 | 1.1005 | 1.4598 | 4.3217 | 4.9855 | 4.9855 |
| (0.2, 0.333, −0.333) | 1.1005 | 1.1006 | 1.4599 | 4.3219 | 4.9860 | 4.9862 |

BoltzTraP2 returned 1.8613 eV for the valence band's top and 3.9672 eV for the conduction band's bottom. Their difference is a gap of 2.106 eV, against 2.063 eV in the run that relaxed the cell, which had rVV10 and other settings. A semilocal gap is too narrow, and a hybrid functional widens it by mixing in exact exchange. In separate runs in our DFT code, the dielectric-dependent hybrid of r²SCAN made this state's gap 2.354 eV wider than r²SCAN did, so for transport the two sides were moved that much further apart. That matters only for carriers that heat excites across it, and leaves the masses as they are.

A series can swing between its points, so 40 further k-points beside the edges were calculated and kept out of the fit:

| k | V1 calculated | V1 fitted | C1 calculated | C1 fitted |
| --- | --- | --- | --- | --- |
| (0.003, −0.019, −0.007) | 1.6035 | 1.6035 | 3.9676 | 3.9677 |
| (−0.016, 0.01, 0.019) | 1.6040 | 1.6040 | 3.9685 | 3.9686 |
| (−0.01, −0.015, −0.047) | 1.6017 | 1.6017 | 3.9699 | 3.9698 |
| (−0.041, 0.097, 0.038) | 1.5976 | 1.5973 | 3.9830 | 3.9842 |
| (0.003, −0.019, 0.159) | 1.5660 | 1.5660 | 4.0038 | 4.0038 |
| (−0.016, 0.01, 0.185) | 1.5618 | 1.5618 | 4.0091 | 4.0093 |
| (−0.01, −0.015, 0.119) | 1.5822 | 1.5821 | 3.9890 | 3.9883 |
| (−0.041, 0.097, 0.205) | 1.5661 | 1.5663 | 4.0131 | 4.0126 |
| (0.003, 0.148, −0.007) | 1.5736 | 1.5734 | 3.9968 | 3.9968 |
| (−0.016, 0.177, 0.019) | 1.5672 | 1.5671 | 4.0041 | 4.0044 |
| (−0.01, 0.151, −0.047) | 1.5619 | 1.5620 | 4.0081 | 4.0074 |
| (−0.041, 0.263, 0.038) | 1.5312 | 1.5314 | 4.0440 | 4.0436 |
| (0.103, −0.019, −0.007) | 1.6241 | 1.6241 | 4.0045 | 4.0045 |
| (0.084, 0.01, 0.019) | 1.6174 | 1.6174 | 3.9929 | 3.9931 |
| (0.09, −0.015, −0.047) | 1.6174 | 1.6174 | 3.9985 | 3.9984 |
| (0.059, 0.097, 0.038) | 1.6011 | 1.6009 | 3.9897 | 3.9908 |
| (0.103, −0.019, 0.159) | 1.5866 | 1.5866 | 4.0422 | 4.0422 |
| (0.084, 0.01, 0.185) | 1.5752 | 1.5752 | 4.0346 | 4.0349 |
| (0.09, −0.015, 0.119) | 1.5979 | 1.5979 | 4.0181 | 4.0175 |
| (0.059, 0.097, 0.205) | 1.5696 | 1.5698 | 4.0199 | 4.0194 |
| (0.403, −0.019, −0.007) | 1.8320 | 1.8320 | 4.1158 | 4.1160 |
| (0.384, 0.01, 0.019) | 1.8208 | 1.8208 | 4.1257 | 4.1257 |
| (0.39, −0.015, −0.047) | 1.8225 | 1.8224 | 4.1263 | 4.1265 |
| (0.359, 0.097, 0.038) | 1.7938 | 1.7935 | 4.1521 | 4.1537 |
| (0.403, −0.019, 0.159) | 1.7923 | 1.7924 | 4.1859 | 4.1858 |
| (0.384, 0.01, 0.185) | 1.7761 | 1.7763 | 4.2030 | 4.2024 |
| (0.39, −0.015, 0.119) | 1.8019 | 1.8018 | 4.1619 | 4.1624 |
| (0.359, 0.097, 0.205) | 1.7607 | 1.7610 | 4.2075 | 4.2061 |
| (−0.497, −0.019, −0.007) | 1.8610 | 1.8609 | 4.0773 | 4.0775 |
| (0.484, 0.01, 0.019) | 1.8603 | 1.8602 | 4.0786 | 4.0791 |
| (0.49, −0.015, −0.047) | 1.8587 | 1.8585 | 4.0817 | 4.0823 |
| (0.459, 0.097, 0.038) | 1.8459 | 1.8455 | 4.1038 | 4.1066 |
| (−0.497, −0.019, 0.159) | 1.8210 | 1.8210 | 4.1514 | 4.1513 |
| (0.484, 0.01, 0.185) | 1.8151 | 1.8152 | 4.1622 | 4.1614 |
| (0.49, −0.015, 0.119) | 1.8379 | 1.8377 | 4.1199 | 4.1209 |
| (0.459, 0.097, 0.205) | 1.8122 | 1.8125 | 4.1658 | 4.1650 |
| (−0.497, 0.148, −0.007) | 1.8291 | 1.8289 | 4.1364 | 4.1372 |
| (0.484, 0.177, 0.019) | 1.8209 | 1.8209 | 4.1512 | 4.1514 |
| (0.49, 0.151, −0.047) | 1.8160 | 1.8163 | 4.1605 | 4.1594 |
| (0.459, 0.263, 0.038) | 1.7740 | 1.7745 | 4.2375 | 4.2322 |

Over all the bands, weighted by how near each level is to its edge, the root mean square miss is 0.6 meV. The series doesn't overshoot the calculated edges.

### Valleys and band edges

A valley is a minimum of a band's distance from the gap. Minima with a barrier of under 15 meV between them count as one valley, which is placed at a point of symmetry if it holds one, and its depth is that of its lowest point. These lie within 0.3 eV of their edge. Copies are those that symmetry makes, less any that are joined in that way, and more copies or bands hold more carriers at the same energy.

| Carriers | k | Depth (eV) | Copies | Bands |
| --- | --- | --- | --- | --- |
| holes | (0.5, 0, 0) | 0.000 | 1 | 1 |
| electrons | (0, 0, 0) | 0.000 | 1 | 1 |
| electrons | (0.5, 0, 0) | 0.109 | 1 | 1 |

The highest valence band is 0.47 eV wide among the calculated points, and the lowest conduction band 0.76 eV.

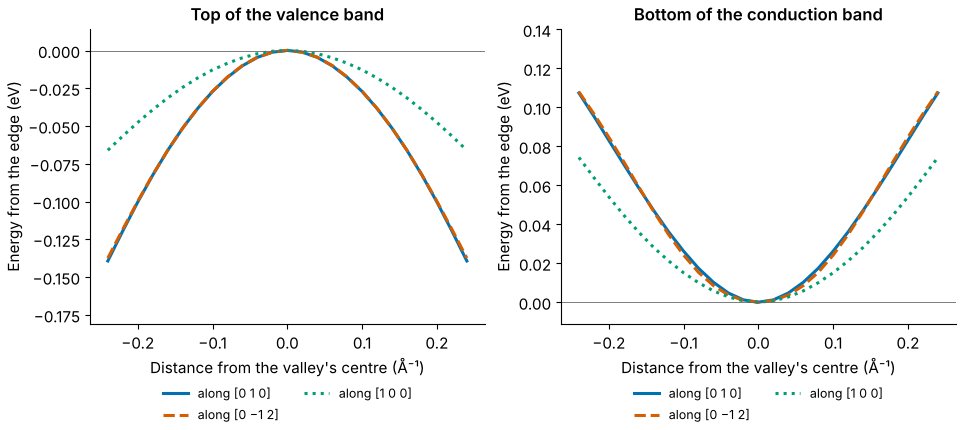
The interpolated bands of RbCu2BO3 (S6) near each edge, in r²SCAN, along the three principal axes of that side's conductivity. Thick lines are the band at the edge, and thin ones any of the next three that come into view. The two panels have their own scales.

The band at the holes' edge, in eV from that edge, through k = (0.5, 0, 0):

| Distance (Å⁻¹) | Along [0 1 0] | Along [0 −1 2] | Along [1 0 0] |
| --- | --- | --- | --- |
| −0.24 | −0.1393 | −0.1374 | −0.0660 |
| −0.22 | −0.1194 | −0.1183 | −0.0566 |
| −0.20 | −0.1003 | −0.0998 | −0.0476 |
| −0.18 | −0.0825 | −0.0823 | −0.0392 |
| −0.16 | −0.0661 | −0.0661 | −0.0314 |
| −0.14 | −0.0514 | −0.0514 | −0.0244 |
| −0.12 | −0.0384 | −0.0383 | −0.0182 |
| −0.10 | −0.0271 | −0.0270 | −0.0128 |
| −0.08 | −0.0177 | −0.0175 | −0.0084 |
| −0.06 | −0.0101 | −0.0099 | −0.0048 |
| −0.04 | −0.0045 | −0.0044 | −0.0021 |
| −0.02 | −0.0011 | −0.0011 | −0.0005 |
| 0.00 | 0.0001 | 0.0001 | 0.0001 |
| 0.02 | −0.0011 | −0.0011 | −0.0005 |
| 0.04 | −0.0045 | −0.0044 | −0.0021 |
| 0.06 | −0.0101 | −0.0099 | −0.0048 |
| 0.08 | −0.0177 | −0.0175 | −0.0084 |
| 0.10 | −0.0271 | −0.0270 | −0.0128 |
| 0.12 | −0.0384 | −0.0383 | −0.0182 |
| 0.14 | −0.0514 | −0.0514 | −0.0244 |
| 0.16 | −0.0661 | −0.0661 | −0.0314 |
| 0.18 | −0.0825 | −0.0823 | −0.0392 |
| 0.20 | −0.1003 | −0.0998 | −0.0476 |
| 0.22 | −0.1194 | −0.1183 | −0.0566 |
| 0.24 | −0.1393 | −0.1374 | −0.0660 |

Its rise is its mean move away from the gap at ±0.04 Å⁻¹, and a parabola has m/mₑ = 3.81 eV Å² × k² over that rise. These masses are the fitted series' at this one point, and the next section's average over all the warm carriers.

| Along | Rise (meV) | Mass (mₑ) |
| --- | --- | --- |
| [0 1 0] | 4.60 | 1.3 |
| [0 −1 2] | 4.50 | 1.4 |
| [1 0 0] | 2.20 | 2.8 |

The band at the electrons' edge, in eV from that edge, through k = (0, 0, 0):

| Distance (Å⁻¹) | Along [0 1 0] | Along [0 −1 2] | Along [1 0 0] |
| --- | --- | --- | --- |
| −0.24 | 0.1074 | 0.1080 | 0.0743 |
| −0.22 | 0.0955 | 0.0967 | 0.0640 |
| −0.20 | 0.0831 | 0.0847 | 0.0541 |
| −0.18 | 0.0708 | 0.0721 | 0.0447 |
| −0.16 | 0.0587 | 0.0592 | 0.0360 |
| −0.14 | 0.0471 | 0.0466 | 0.0281 |
| −0.12 | 0.0361 | 0.0347 | 0.0212 |
| −0.10 | 0.0262 | 0.0242 | 0.0151 |
| −0.08 | 0.0174 | 0.0153 | 0.0100 |
| −0.06 | 0.0102 | 0.0085 | 0.0058 |
| −0.04 | 0.0047 | 0.0037 | 0.0027 |
| −0.02 | 0.0012 | 0.0009 | 0.0007 |
| 0.00 | 0.0000 | 0.0000 | 0.0000 |
| 0.02 | 0.0012 | 0.0009 | 0.0007 |
| 0.04 | 0.0047 | 0.0037 | 0.0027 |
| 0.06 | 0.0102 | 0.0085 | 0.0058 |
| 0.08 | 0.0174 | 0.0153 | 0.0100 |
| 0.10 | 0.0262 | 0.0242 | 0.0151 |
| 0.12 | 0.0361 | 0.0347 | 0.0212 |
| 0.14 | 0.0471 | 0.0466 | 0.0281 |
| 0.16 | 0.0587 | 0.0592 | 0.0360 |
| 0.18 | 0.0708 | 0.0721 | 0.0447 |
| 0.20 | 0.0831 | 0.0847 | 0.0541 |
| 0.22 | 0.0955 | 0.0967 | 0.0640 |
| 0.24 | 0.1074 | 0.1080 | 0.0743 |

Its rises and masses are found in the same way.

| Along | Rise (meV) | Mass (mₑ) |
| --- | --- | --- |
| [0 1 0] | 4.70 | 1.3 |
| [0 −1 2] | 3.70 | 1.6 |
| [1 0 0] | 2.70 | 2.3 |

### Effective masses

The mass that counts for conduction averages over every valley and band that the carriers occupy. With one time τ between collisions, σ = ne²τ/m, so the calculated σ/τ and n give the tensor 1/m without any knowledge of τ.

For holes at 300 K, BoltzTraP2 returned these densities and conductivities, with σ/τ in 10¹⁶ S/(m s):

| Fermi level into the band (eV) | Holes per cm³ | xx | xy | xz | yy | yz | zz |
| --- | --- | --- | --- | --- | --- | --- | --- |
| −0.220 | 1.31×10¹⁶ | 0.0239 | 0.0000 | 0.0000 | 0.0238 | 0.0000 | 0.0107 |
| −0.200 | 2.85×10¹⁶ | 0.0518 | 0.0000 | 0.0000 | 0.0517 | 0.0000 | 0.0233 |
| −0.180 | 6.17×10¹⁶ | 0.1122 | 0.0000 | 0.0000 | 0.1120 | 0.0000 | 0.0505 |
| −0.160 | 1.34×10¹⁷ | 0.2432 | 0.0000 | 0.0000 | 0.2427 | 0.0000 | 0.1094 |
| −0.140 | 2.90×10¹⁷ | 0.5267 | 0.0000 | 0.0001 | 0.5256 | 0.0000 | 0.2370 |
| −0.120 | 6.26×10¹⁷ | 1.1396 | 0.0000 | 0.0002 | 1.1373 | 0.0000 | 0.5127 |
| −0.100 | 1.35×10¹⁸ | 2.4604 | 0.0000 | 0.0004 | 2.4556 | 0.0000 | 1.1069 |
| −0.080 | 2.91×10¹⁸ | 5.2884 | 0.0000 | 0.0008 | 5.2781 | 0.0000 | 2.3787 |
| −0.060 | 6.20×10¹⁸ | 11.2603 | 0.0000 | 0.0016 | 11.2392 | 0.0000 | 5.0625 |
| −0.040 | 1.30×10¹⁹ | 23.5298 | 0.0000 | 0.0034 | 23.4892 | 0.0000 | 10.5685 |
| −0.020 | 2.63×10¹⁹ | 47.4933 | 0.0000 | 0.0068 | 47.4235 | 0.0000 | 21.2911 |
| 0.000 | 5.06×10¹⁹ | 90.6209 | 0.0000 | 0.0131 | 90.5226 | 0.0000 | 40.4814 |
| +0.020 | 9.05×10¹⁹ | 160.2100 | 0.0000 | 0.0234 | 160.1070 | 0.0000 | 71.1503 |

Between those rows, the 1.0×10¹⁷ holes per cm³ of a net doping of 10¹⁷ have this σ/τ, in the same unit:

```
    0.1819     0.0000     0.0000
    0.0000     0.1816     0.0000
    0.0000     0.0000     0.0819
```

Dividing by ne²/mₑ = 0.2818, also in that unit, gives 1/m in 1/mₑ:

```
    0.646     0.000     0.000
    0.000     0.644     0.000
    0.000     0.000     0.290
```

Its principal masses are 1.5 along [0 −1 0], 1.6 along [0 −1 2] and 3.4 along [−1 0 0]. The conductivity mass of grains side by side is their harmonic mean, 1.90 mₑ. The Fermi level lies 0.168 eV from the edge, inside the gap, where one parabolic band of free electrons would hold 3.85×10¹⁶ per cm³. The density-of-states mass is therefore (1.00×10¹⁷/3.85×10¹⁶)^(2/3) = 1.89 mₑ.

With four different tenths of the k-points left out of the fit, though never the two at the edges, the conductivity mass is 1.894, 1.887, 1.898 and 1.893. Its largest change, 0.012 mₑ, is taken as the error from the sampling.

For electrons at 300 K, BoltzTraP2 returned these densities and conductivities, with σ/τ in 10¹⁶ S/(m s):

| Fermi level into the band (eV) | Electrons per cm³ | xx | xy | xz | yy | yz | zz |
| --- | --- | --- | --- | --- | --- | --- | --- |
| −0.220 | 1.40×10¹⁶ | 0.0206 | 0.0000 | 0.0000 | 0.0203 | 0.0000 | 0.0140 |
| −0.200 | 3.04×10¹⁶ | 0.0446 | 0.0000 | 0.0000 | 0.0440 | 0.0000 | 0.0304 |
| −0.180 | 6.58×10¹⁶ | 0.0968 | 0.0000 | −0.0001 | 0.0953 | 0.0000 | 0.0659 |
| −0.160 | 1.43×10¹⁷ | 0.2097 | 0.0000 | −0.0001 | 0.2066 | 0.0000 | 0.1429 |
| −0.140 | 3.09×10¹⁷ | 0.4542 | 0.0000 | −0.0003 | 0.4475 | 0.0000 | 0.3095 |
| −0.120 | 6.69×10¹⁷ | 0.9827 | 0.0000 | −0.0006 | 0.9682 | 0.0000 | 0.6698 |
| −0.100 | 1.44×10¹⁸ | 2.1213 | 0.0000 | −0.0013 | 2.0903 | 0.0000 | 1.4465 |
| −0.080 | 3.11×10¹⁸ | 4.5569 | 0.0000 | −0.0027 | 4.4919 | 0.0000 | 3.1108 |
| −0.060 | 6.63×10¹⁸ | 9.6913 | 0.0000 | −0.0057 | 9.5604 | 0.0000 | 6.6315 |
| −0.040 | 1.39×10¹⁹ | 20.2023 | 0.0000 | −0.0115 | 19.9594 | 0.0000 | 13.8920 |
| −0.020 | 2.83×10¹⁹ | 40.5867 | 0.0000 | −0.0218 | 40.2063 | 0.0000 | 28.1805 |
| 0.000 | 5.48×10¹⁹ | 76.8063 | 0.0000 | −0.0371 | 76.3950 | 0.0000 | 54.2806 |
| +0.020 | 9.92×10¹⁹ | 134.0610 | 0.0000 | −0.0543 | 133.9710 | 0.0000 | 97.5592 |

Between those rows, the 1.0×10¹⁷ electrons per cm³ of a net doping of 10¹⁷ have this σ/τ, in the same unit:

```
    0.1470     0.0000    -0.0001
    0.0000     0.1449     0.0000
   -0.0001     0.0000     0.1002
```

Dividing by ne²/mₑ = 0.2818, also in that unit, gives 1/m in 1/mₑ:

```
    0.522     0.000     0.000
    0.000     0.514     0.000
    0.000     0.000     0.356
```

Its principal masses are 1.9 along [0 −1 0], 1.9 along [0 −1 2] and 2.8 along [−1 0 0]. The conductivity mass of grains side by side is their harmonic mean, 2.16 mₑ. The Fermi level lies 0.169 eV from the edge, inside the gap, where one parabolic band of free electrons would hold 3.61×10¹⁶ per cm³. The density-of-states mass is therefore (1.00×10¹⁷/3.61×10¹⁶)^(2/3) = 1.97 mₑ.

With four different tenths of the k-points left out of the fit, though never the two at the edges, the conductivity mass is 2.156, 2.154, 2.155 and 2.146. Its largest change, 0.010 mₑ, is taken as the error from the sampling. BoltzTraP2's four fits and sums, for both carriers, took 14 s on 4 CPUs (AMD EPYC).

Hotter carriers reach further from the edge, where a band is no longer a parabola and other valleys begin:

| Carriers | T (K) | Lightest | Middle | Heaviest | Conductivity mass | Density-of-states mass |
| --- | --- | --- | --- | --- | --- | --- |
| holes | 300 | 1.55 | 1.55 | 3.44 | 1.90 | 1.89 |
| holes | 600 | 1.94 | 1.94 | 4.29 | 2.38 | 2.07 |
| holes | 900 | 2.60 | 2.60 | 5.51 | 3.15 | 2.23 |
| electrons | 300 | 1.92 | 1.95 | 2.81 | 2.16 | 1.97 |
| electrons | 600 | 2.63 | 2.64 | 3.09 | 2.77 | 2.29 |
| electrons | 900 | 3.07 | 3.07 | 3.50 | 3.20 | 2.43 |

### The undoped crystal

A band holds carriers as N = 2(m kT/2πħ²)^(3/2) levels at its edge would, with m the density-of-states mass above. Heat then excites nᵢ = √(N_c N_v) exp(−E_g/2kT) of each kind. The gap is 2.106 + 2.354 = 4.460 eV, with the correction from the dielectric-dependent hybrid of r²SCAN, and is kept at its value for atoms at rest. Hybrids differ in how much exact exchange they mix in, and so in the gap. In the calculation of this polymorph's optics, HSE06 widens it by 3.229 − 2.063 = 1.166 eV. That would multiply nᵢ at 300 K by exp((2.354 − 1.166) eV/2kT), which is about 9.5×10⁹, and shows how uncertain nᵢ is.

| T (K) | N_c (per cm³) | N_v (per cm³) | E_g/2kT | nᵢ (per cm³) | Fermi level above the valence top (eV) |
| --- | --- | --- | --- | --- | --- |
| 300 | 6.96×10¹⁹ | 6.52×10¹⁹ | 86.26 | 2.33×10⁻¹⁸ | 2.229 |
| 600 | 2.46×10²⁰ | 2.11×10²⁰ | 43.13 | 42.3 | 2.226 |
| 900 | 4.93×10²⁰ | 4.34×10²⁰ | 28.75 | 1.51×10⁸ | 2.225 |

### The Hall effect

With one kind of carrier alone, a Hall measurement gives n/r in place of the carriers' density n. With one time between collisions, the factor r is 1 for a single parabolic band, and departs from it where bands are warped or where light and heavy carriers conduct together. The sums were taken on a mesh of 125×55×55. For each carrier, S is the sum of v²(−∂f/∂E) along an axis, in 1/mₑ, and A is that of the slopes times the band's curvature in the plane of two axes, in 1/mₑ². For a field along axis 3, r₃ = A₁₂/(S₁S₂), and likewise for the others. None is given where the carriers would have to move along an axis with a mass over 3, since they would hop. A time that changes with energy would raise r. The fit and these sums took 7 s on 16 CPUs (AMD EPYC).

For holes, axes 1, 2 and 3 lie along [0 1 0], [0 −1 2] and [1 0 0].

| T (K) | Per cm³ | S₁ | S₂ | S₃ | A₂₃ | A₁₃ | A₁₂ | r₃ |
| --- | --- | --- | --- | --- | --- | --- | --- | --- |
| 300 | 10¹⁷ | 0.6459 | 0.6443 | 0.2906 | 0.1879 | 0.1884 | 0.4202 | 1.01 |
| 300 | 10¹⁹ | 0.6438 | 0.6424 | 0.2892 | 0.1865 | 0.1869 | 0.4178 | 1.01 |
| 300 | 10²⁰ | 0.6262 | 0.6258 | 0.2777 | 0.1743 | 0.1744 | 0.3971 | 1.01 |
| 600 | 10¹⁷ | 0.5153 | 0.5148 | 0.2329 | 0.1245 | 0.1246 | 0.3031 | 1.14 |
| 600 | 10¹⁹ | 0.5134 | 0.5129 | 0.2321 | 0.1235 | 0.1236 | 0.3014 | 1.14 |
| 600 | 10²⁰ | 0.4963 | 0.4959 | 0.2248 | 0.1154 | 0.1155 | 0.2864 | 1.16 |
| 900 | 10¹⁷ | 0.3852 | 0.3849 | 0.1815 | 0.07690 | 0.07696 | 0.2099 | 1.42 |
| 900 | 10¹⁹ | 0.3838 | 0.3835 | 0.1810 | 0.07636 | 0.07643 | 0.2089 | 1.42 |
| 900 | 10²⁰ | 0.3717 | 0.3714 | 0.1762 | 0.07167 | 0.07173 | 0.1998 | 1.45 |

For electrons, axes 1, 2 and 3 lie along [0 1 0], [0 1 −2] and [−1 0 0].

| T (K) | Per cm³ | S₁ | S₂ | S₃ | A₂₃ | A₁₃ | A₁₂ | r₁ | r₂ | r₃ |
| --- | --- | --- | --- | --- | --- | --- | --- | --- | --- | --- |
| 300 | 10¹⁷ | 0.5220 | 0.5142 | 0.3556 | 0.1741 | 0.1766 | 0.2948 | 0.95 | 0.95 | 1.10 |
| 300 | 10¹⁹ | 0.5173 | 0.5107 | 0.3548 | 0.1721 | 0.1741 | 0.2913 | 0.95 | 0.95 | 1.10 |
| 300 | 10²⁰ | 0.4795 | 0.4792 | 0.3491 | 0.1540 | 0.1537 | 0.2634 | 0.92 | 0.92 | 1.15 |
| 600 | 10¹⁷ | 0.3796 | 0.3789 | 0.3233 | 0.08305 | 0.08309 | 0.2303 | 0.68 | 0.68 | 1.60 |
| 600 | 10¹⁹ | 0.3780 | 0.3774 | 0.3230 | 0.08201 | 0.08203 | 0.2296 | 0.67 | 0.67 | 1.61 |
| 600 | 10²⁰ | 0.3643 | 0.3642 | 0.3197 | 0.07304 | 0.07290 | 0.2238 | 0.63 | 0.63 | 1.69 |
| 900 | 10¹⁷ | 0.3254 | 0.3254 | 0.2861 | 0.03254 | 0.03244 | 0.2231 | 0.35 | 0.35 | 2.11 |
| 900 | 10¹⁹ | 0.3248 | 0.3248 | 0.2858 | 0.03200 | 0.03191 | 0.2230 | 0.34 | 0.34 | 2.11 |
| 900 | 10²⁰ | 0.3192 | 0.3193 | 0.2829 | 0.02730 | 0.02718 | 0.2218 | 0.30 | 0.30 | 2.18 |

### Limits

A mass's error bar is its largest change when a tenth of the k-points is left out of the fit. That covers the sampling alone, and not the functional or the model. Along [−1 0 0] the holes' mass is over 3, so their motion that way would be by hopping, and band transport's values along it aren't to be believed. No Boltzmann mobility is given. It would need the static permittivity and the elastic constants of this cell from DFT. Whether the crystal can be doped is a question for its defects.

## Thermoelectric transport in RbCu2BO3 (S6)

The bands are VASP's, in r²SCAN, with a Hubbard U where the polymorph has one.

The values are those of state S6, which stands for the polymorph. The bands, and any rates of scattering, are those of the calculation of the carriers.

### From the bands alone

The Seebeck coefficient S is the mean entropy that a carrier takes with it, over its charge. It depends on how the time between collisions changes with energy, and not on its size, so with few carriers, all of one kind, the bands nearly settle it. Rigid bands are filled to each doping. Two simple models show how much it hangs on the scattering: one time for all carriers, and a rate in proportion to the density of states, as sound waves give. σ/τ is the conductivity for each second of that one time. A mean S is tr(σS)/tr σ, in which each direction counts by its conductivity, so off-diagonal terms can put it outside the three entries shown. The second model's rate can turn the sign of S, which is that model's doing and no prediction. Where heat excites about as many carriers as the doping gives, electrons and holes cancel in S, which then hangs on the gap and on the ratio of their times.

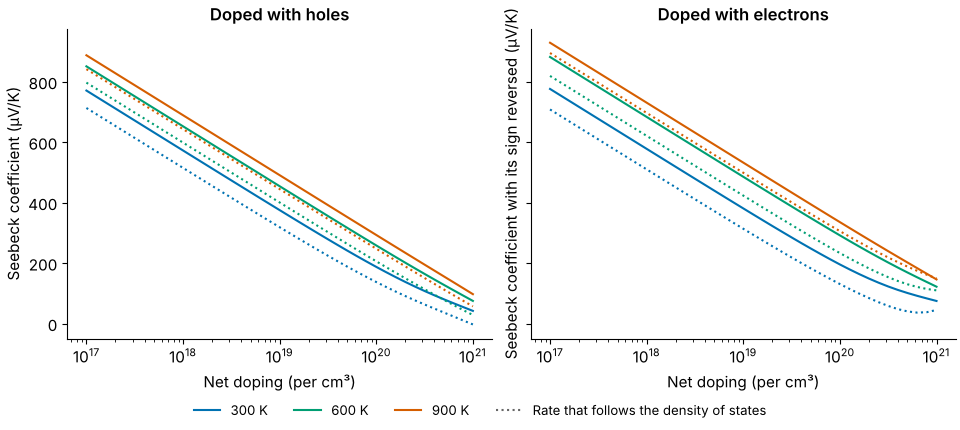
The Seebeck coefficient of RbCu2BO3 (S6) from its bands alone, for grains side by side. Solid lines give every carrier the same time between collisions, and dotted ones a rate of scattering in proportion to the density of states.

With holes, BoltzTraP2's sums give the following, with S in μV/K:

| T (K) | Net doping per cm³ | Fermi level into the band (eV) | S xx | S yy | S zz | Mean S | Mean S in the second model | σ/τ (S/(m s)) |
| --- | --- | --- | --- | --- | --- | --- | --- | --- |
| 300 | 10¹⁷ | −0.168 | +771 | +772 | +768 | +771 | +713 | 1.48×10¹⁵ |
| 300 | 3×10¹⁷ | −0.139 | +677 | +677 | +673 | +676 | +618 | 4.45×10¹⁵ |
| 300 | 10¹⁸ | −0.108 | +573 | +573 | +569 | +572 | +515 | 1.48×10¹⁶ |
| 300 | 3×10¹⁸ | −0.079 | +479 | +479 | +475 | +478 | +421 | 4.45×10¹⁶ |
| 300 | 10¹⁹ | −0.047 | +376 | +376 | +372 | +375 | +319 | 1.48×10¹⁷ |
| 300 | 3×10¹⁹ | −0.016 | +284 | +284 | +280 | +283 | +229 | 4.41×10¹⁷ |
| 300 | 10²⁰ | +0.024 | +188 | +188 | +185 | +187 | +137 | 1.44×10¹⁸ |
| 300 | 3×10²⁰ | +0.074 | +111 | +111 | +111 | +111 | +66 | 4.04×10¹⁸ |
| 300 | 10²¹ | +0.162 | +39 | +39 | +56 | +42 | −3 | 1.02×10¹⁹ |
| 600 | 10¹⁷ | −0.396 | +850 | +850 | +856 | +851 | +797 | 1.19×10¹⁵ |
| 600 | 3×10¹⁷ | −0.339 | +755 | +755 | +761 | +756 | +702 | 3.56×10¹⁵ |
| 600 | 10¹⁸ | −0.277 | +651 | +651 | +658 | +652 | +599 | 1.19×10¹⁶ |
| 600 | 3×10¹⁸ | −0.220 | +557 | +557 | +563 | +558 | +504 | 3.55×10¹⁶ |
| 600 | 10¹⁹ | −0.157 | +453 | +453 | +460 | +454 | +401 | 1.18×10¹⁷ |
| 600 | 3×10¹⁹ | −0.099 | +359 | +359 | +366 | +360 | +307 | 3.52×10¹⁷ |
| 600 | 10²⁰ | −0.031 | +257 | +257 | +265 | +258 | +206 | 1.14×10¹⁸ |
| 600 | 3×10²⁰ | +0.039 | +166 | +166 | +177 | +168 | +118 | 3.18×10¹⁸ |
| 600 | 10²¹ | +0.140 | +71 | +71 | +89 | +75 | +28 | 8.04×10¹⁸ |
| 900 | 10¹⁷ | −0.649 | +885 | +885 | +895 | +887 | +841 | 8.94×10¹⁴ |
| 900 | 3×10¹⁷ | −0.564 | +791 | +791 | +801 | +793 | +747 | 2.68×10¹⁵ |
| 900 | 10¹⁸ | −0.471 | +687 | +687 | +697 | +689 | +643 | 8.94×10¹⁵ |
| 900 | 3×10¹⁸ | −0.386 | +593 | +593 | +603 | +595 | +548 | 2.68×10¹⁶ |
| 900 | 10¹⁹ | −0.292 | +489 | +489 | +499 | +491 | +445 | 8.91×10¹⁶ |
| 900 | 3×10¹⁹ | −0.206 | +394 | +394 | +405 | +396 | +350 | 2.65×10¹⁷ |
| 900 | 10²⁰ | −0.109 | +291 | +291 | +302 | +293 | +248 | 8.63×10¹⁷ |
| 900 | 3×10²⁰ | −0.013 | +197 | +197 | +209 | +199 | +155 | 2.42×10¹⁸ |
| 900 | 10²¹ | +0.112 | +95 | +95 | +107 | +97 | +57 | 6.33×10¹⁸ |

With four different tenths of the k-points left out of the fit, the mean S at 300 K and 10¹⁹ holes per cm³ is +375.7, +375.1, +375.6 and +375.1.

With electrons, BoltzTraP2's sums give the following, with S in μV/K:

| T (K) | Net doping per cm³ | Fermi level into the band (eV) | S xx | S yy | S zz | Mean S | Mean S in the second model | σ/τ (S/(m s)) |
| --- | --- | --- | --- | --- | --- | --- | --- | --- |
| 300 | 10¹⁷ | −0.169 | −768 | −771 | −795 | −776 | −708 | 1.31×10¹⁵ |
| 300 | 3×10¹⁷ | −0.141 | −674 | −677 | −700 | −682 | −614 | 3.92×10¹⁵ |
| 300 | 10¹⁸ | −0.110 | −570 | −573 | −596 | −578 | −510 | 1.31×10¹⁶ |
| 300 | 3×10¹⁸ | −0.081 | −476 | −479 | −502 | −484 | −416 | 3.91×10¹⁶ |
| 300 | 10¹⁹ | −0.049 | −373 | −376 | −400 | −381 | −314 | 1.30×10¹⁷ |
| 300 | 3×10¹⁹ | −0.018 | −281 | −284 | −309 | −289 | −223 | 3.85×10¹⁷ |
| 300 | 10²⁰ | +0.020 | −187 | −188 | −217 | −196 | −131 | 1.23×10¹⁸ |
| 300 | 3×10²⁰ | +0.067 | −116 | −116 | −149 | −125 | −61 | 3.30×10¹⁸ |
| 300 | 10²¹ | +0.138 | −70 | −70 | −84 | −75 | −45 | 8.60×10¹⁸ |
| 600 | 10¹⁷ | −0.404 | −876 | −877 | −895 | −882 | −819 | 1.02×10¹⁵ |
| 600 | 3×10¹⁷ | −0.347 | −781 | −782 | −800 | −787 | −725 | 3.05×10¹⁵ |
| 600 | 10¹⁸ | −0.285 | −678 | −678 | −696 | −683 | −621 | 1.02×10¹⁶ |
| 600 | 3×10¹⁸ | −0.228 | −583 | −584 | −602 | −589 | −526 | 3.05×10¹⁶ |
| 600 | 10¹⁹ | −0.165 | −480 | −480 | −498 | −486 | −423 | 1.01×10¹⁷ |
| 600 | 3×10¹⁹ | −0.107 | −386 | −387 | −404 | −392 | −331 | 3.02×10¹⁷ |
| 600 | 10²⁰ | −0.041 | −287 | −287 | −303 | −292 | −233 | 9.85×10¹⁷ |
| 600 | 3×10²⁰ | +0.027 | −203 | −203 | −213 | −206 | −156 | 2.80×10¹⁸ |
| 600 | 10²¹ | +0.122 | −126 | −126 | −114 | −122 | −110 | 8.19×10¹⁸ |
| 900 | 10¹⁷ | −0.659 | −930 | −931 | −925 | −929 | −895 | 8.80×10¹⁴ |
| 900 | 3×10¹⁷ | −0.574 | −836 | −836 | −831 | −834 | −800 | 2.64×10¹⁵ |
| 900 | 10¹⁸ | −0.481 | −732 | −732 | −727 | −731 | −697 | 8.80×10¹⁵ |
| 900 | 3×10¹⁸ | −0.396 | −638 | −638 | −632 | −636 | −602 | 2.64×10¹⁶ |
| 900 | 10¹⁹ | −0.302 | −534 | −534 | −528 | −532 | −499 | 8.79×10¹⁶ |
| 900 | 3×10¹⁹ | −0.216 | −440 | −440 | −434 | −438 | −405 | 2.63×10¹⁷ |
| 900 | 10²⁰ | −0.119 | −338 | −338 | −330 | −336 | −306 | 8.66×10¹⁷ |
| 900 | 3×10²⁰ | −0.025 | −247 | −248 | −235 | −244 | −222 | 2.52×10¹⁸ |
| 900 | 10²¹ | +0.100 | −154 | −154 | −128 | −146 | −149 | 7.74×10¹⁸ |

With four different tenths of the k-points left out of the fit, the mean S at 300 K and 10¹⁹ electrons per cm³ is −380.9, −381.1, −381.2 and −380.5.

### Limits

The error bar on a Seebeck coefficient from the bands alone is its largest change when a tenth of the k-points is left out of the fit. That covers the sampling alone, and not the functional or the model. Along [−1 0 0] the holes' mass is over 3, so their motion that way would be by hopping, and band transport's values along it aren't to be believed. No power factor is given. It would need the static permittivity and the elastic constants of this cell from DFT. The bands are taken as rigid, and as they are at 0 K. Whether the crystal can be doped so far, or survives these temperatures, isn't decided here.
